# Simulated properties of SiMo3H22, polymorph S36

The nominal charges in SiMo3H22 are Si +4, Mo +6 and H -1. A structure search gave the polymorphs and their orderings their names. “The learned potential” is the interatomic potential of that search. PET-MAD and PET-OMat are open learned potentials, and are named wherever they're used. These logs supplement a report on the compound, whose other calculations supply the inputs that aren't derived here.

S36, an ordered state, as relaxed in r²SCAN+rVV10 with no U, in fractional coordinates:
P1; a 4.061, b 4.062, c 38.693, α 87.9, β 87.2, γ 90.0
Si 0.586 0.318 0.094
Si 0.170 0.884 0.908
Mo 0.629 0.352 0.998
Mo 0.152 0.370 0.948
Mo 0.604 0.832 0.054
Mo 0.652 0.870 0.948
Mo 0.104 0.332 0.054
Mo 0.126 0.850 0.004
H 0.128 0.351 0.001
H 0.628 0.851 0.001
H 0.654 0.371 0.944
H 0.082 0.316 0.099
H 0.674 0.887 0.903
H 0.102 0.831 0.058
H 0.584 0.818 0.099
H 0.172 0.383 0.903
H 0.814 0.510 0.679
H 0.491 0.107 0.461
H 0.313 0.930 0.545
H 0.023 0.548 0.411
H 0.961 0.460 0.498
H 0.829 0.387 0.665
H 0.362 0.002 0.454
H 0.829 0.577 0.504
H 0.883 0.632 0.420
H 0.436 0.066 0.543
H 0.410 0.096 0.367
H 0.803 0.544 0.590
H 0.720 0.345 0.754
H 0.924 0.699 0.335
H 0.310 0.888 0.635
H 0.098 0.720 0.238
H 0.576 0.232 0.293
H 0.306 0.869 0.722
H 0.745 0.468 0.850
H 0.063 0.641 0.324
H 0.368 0.027 0.623
H 0.120 0.771 0.148
H 0.796 0.479 0.763
H 0.488 0.255 0.196
H 0.277 0.830 0.803
H 0.958 0.762 0.250
H 0.639 0.333 0.844
H 0.444 0.181 0.281
H 0.286 0.004 0.708
H 0.989 0.831 0.160
H 0.904 0.410 0.582
H 0.607 0.280 0.210
H 0.181 0.969 0.795
H 0.539 0.162 0.378
H 0.188 0.896 0.870
H 0.567 0.305 0.132
Si has 1 H at 1.48 Å; Mo has 4 or 5 H at 1.74–2.07 Å; H–H contacts of 0.74–0.75 Å; Mo–Mo contacts of 2.79–2.88 Å.
By those neighbours, no two Si share an anion; the Mo polyhedra share corners and edges with one another and form sheets. All the bonds between cations and anions together form isolated groups and sheets.

A calculation below may use another cell or other axes, or relax the structure again.

## Charges and bonding of SiMo3H22 in polymorph S36

It is one ordered structure, in space group P1.

Bader's analysis divides space at the surfaces across which the electron density has no gradient, so that each nucleus has a basin. The basins were found in the density of all electrons, rebuilt from the projector-augmented waves, with the weights of Yu and Trinkle in critic2. The smooth valence density was then added up in them, since a grid can't resolve the cusps at the nuclei.

The cell has 52 atoms, and these vectors in Å, which fix the axes x, y and z and all fractional coordinates: a₁ = (4.0613, 0.0001, -0.0009); a₂ = (-0.0001, 4.0620, -0.0007); a₃ = (-1.8476, -1.4264, 38.6226). The density is that of r²SCAN+rVV10 in VASP at 600 eV, on an 8×8×1 mesh of k-points, and is tabulated on a grid of 60×60×576 points.

```
       N       E                     dE             d eps       ncg     rms          rms(c)
DAV:   1    -0.352962655156E+03   -0.35296E+03   -0.85807E+01 13312   0.440E+01    0.229E+01
DAV:   2    -0.409988807344E+03   -0.57026E+02   -0.29180E+02 14592   0.596E+01    0.402E+01
DAV:   3    -0.323940173979E+03    0.86049E+02   -0.11980E+02 13424   0.412E+01    0.978E+00
DAV:   4    -0.327086964140E+03   -0.31468E+01   -0.16959E+01 12392   0.126E+01    0.475E+00
DAV:   5    -0.327069321270E+03    0.17643E-01   -0.19252E+00 13312   0.641E+00    0.364E+00
DAV:   6    -0.326898703792E+03    0.17062E+00   -0.59561E-01 13488   0.455E+00    0.216E+00
DAV:   7    -0.326836193700E+03    0.62510E-01   -0.22844E-01 13104   0.236E+00    0.146E+00
DAV:   8    -0.326759007615E+03    0.77186E-01   -0.14061E-01 13120   0.254E+00    0.743E-01
DAV:   9    -0.326739860101E+03    0.19148E-01   -0.45692E-02 12344   0.108E+00    0.540E-01
DAV:  10    -0.326717086538E+03    0.22774E-01   -0.12475E-02 11976   0.530E-01    0.366E-01
DAV:  11    -0.326690520499E+03    0.26566E-01   -0.50756E-03 12248   0.519E-01    0.367E-01
DAV:  12    -0.326661363214E+03    0.29157E-01   -0.22848E-02 11848   0.724E-01    0.278E-01
DAV:  13    -0.326647917539E+03    0.13446E-01   -0.87663E-03 11792   0.437E-01    0.261E-01
DAV:  14    -0.326628207277E+03    0.19710E-01   -0.62920E-03 12048   0.600E-01    0.238E-01
DAV:  15    -0.326611019173E+03    0.17188E-01   -0.11858E-02 11816   0.660E-01    0.140E-01
DAV:  16    -0.326603293237E+03    0.77259E-02   -0.91994E-03 11376   0.340E-01    0.100E-01
DAV:  17    -0.326590991148E+03    0.12302E-01   -0.24251E-03 12176   0.343E-01    0.108E-01
DAV:  18    -0.326583635505E+03    0.73556E-02   -0.40508E-03 10144   0.297E-01    0.101E-01
DAV:  19    -0.326576373873E+03    0.72616E-02   -0.32260E-03 10984   0.315E-01    0.778E-02
DAV:  20    -0.326572829271E+03    0.35446E-02   -0.36425E-03 11056   0.312E-01    0.741E-02
DAV:  21    -0.326570306039E+03    0.25232E-02   -0.19952E-03 10472   0.268E-01    0.567E-02
DAV:  22    -0.326568104574E+03    0.22015E-02   -0.15670E-03  9824   0.239E-01    0.433E-02
DAV:  23    -0.326567577059E+03    0.52752E-03   -0.25788E-03  8616   0.164E-01    0.318E-02
DAV:  24    -0.326567529463E+03    0.47596E-04   -0.19206E-03  8136   0.102E-01    0.283E-02
DAV:  25    -0.326567569927E+03   -0.40464E-04   -0.65374E-04  7576   0.520E-02    0.310E-02
DAV:  26    -0.326567559590E+03    0.10336E-04   -0.22677E-05  7728   0.154E-02
   1 F= -.32656756E+03 E0= -.32655945E+03  d E =-.162116E-01
```

This is critic2's table, with the atoms in order of atomic number. Volumes are in bohr³, each of 0.14818 Å³. The last column has the valence electrons in each basin, and the columns cp, ncp and mult, which label the sites, aren't used. Nor are Pop and Lap, the sums of the whole density and its Laplacian, which the cusps spoil.

```
* Integrated atomic properties
# Integrable properties 1 to 4
# Id   cp   ncp   Name  Z   mult     Volume            Pop             Lap          electrons
  1    1    1      H    1   --   2.31661751E+01  1.46877760E+00  4.12275028E+00  1.46882486E+00
  2    2    2      H    1   --   2.31785973E+01  1.46920198E+00  3.34079890E+00  1.46923786E+00
  3    3    3      H    1   --   3.11539488E+01  1.43141085E+00  5.65513424E+00  1.43141122E+00
  4    4    4      H    1   --   5.01784207E+01  1.35595020E+00  8.56579807E-01  1.35579290E+00
  5    5    5      H    1   --   5.04001349E+01  1.35653782E+00  1.43071337E+00  1.35655171E+00
  6    6    6      H    1   --   3.10942591E+01  1.43186690E+00  5.59346840E+00  1.43189271E+00
  7    7    7      H    1   --   4.99687341E+01  1.35786142E+00  6.64779500E-01  1.35769275E+00
  8    8    8      H    1   --   5.06231435E+01  1.35607120E+00  1.39716640E+00  1.35607021E+00
  9    9    9      H    1   --   9.46052076E+01  1.02055649E+00 -1.30229478E-02  1.02028246E+00
  10   10   10     H    1   --   9.18402416E+01  1.00105519E+00  5.99853742E-03  1.00062970E+00
  11   11   11     H    1   --   9.15641675E+01  9.95274518E-01 -5.29421718E-03  9.95316621E-01
  12   12   12     H    1   --   9.24637241E+01  1.00465270E+00  2.77949486E-02  1.00424109E+00
  13   13   13     H    1   --   9.25308235E+01  1.00703980E+00  2.12861711E-02  1.00660615E+00
  14   14   14     H    1   --   9.13913112E+01  9.79300610E-01 -1.41003670E-02  9.79167469E-01
  15   15   15     H    1   --   9.22219350E+01  9.99109444E-01 -1.64116592E-02  9.98400039E-01
  16   16   16     H    1   --   9.13852464E+01  9.92916356E-01 -1.10082955E-02  9.92721287E-01
  17   17   17     H    1   --   9.16551763E+01  9.95421564E-01 -9.33184242E-03  9.94882799E-01
  18   18   18     H    1   --   9.13677726E+01  1.00461543E+00 -3.07465652E-02  1.00461363E+00
  19   19   19     H    1   --   9.21883181E+01  9.98880412E-01 -8.21012230E-05  9.99047245E-01
  20   20   20     H    1   --   9.20739643E+01  1.00469536E+00  1.13068654E-02  1.00496005E+00
  21   21   21     H    1   --   9.13868247E+01  9.95672785E-01  5.20633191E-03  9.95830458E-01
  22   22   22     H    1   --   9.21997061E+01  9.99299701E-01  1.63716544E-02  9.99391694E-01
  23   23   23     H    1   --   9.25456438E+01  9.98522815E-01 -2.89310081E-03  9.98447538E-01
  24   24   24     H    1   --   9.31681290E+01  1.00226766E+00 -4.39396810E-03  1.00221951E+00
  25   25   25     H    1   --   9.16801965E+01  9.97891721E-01 -7.55468001E-04  9.98036320E-01
  26   26   26     H    1   --   9.25414879E+01  1.00679189E+00  8.44650759E-03  1.00663953E+00
  27   27   27     H    1   --   7.55718139E+01  1.00367473E+00 -3.16550613E-02  1.00364908E+00
  28   28   28     H    1   --   9.19516542E+01  1.00068268E+00  2.28786085E-03  1.00122241E+00
  29   29   29     H    1   --   9.20670978E+01  1.00150301E+00 -1.43591711E-03  1.00158596E+00
  30   30   30     H    1   --   7.13395205E+01  1.00683703E+00  1.33439874E-02  1.00700754E+00
  31   31   31     H    1   --   9.23153708E+01  1.00441536E+00  8.92017589E-03  1.00469446E+00
  32   32   32     H    1   --   8.92631316E+01  9.84566577E-01  7.46854852E-03  9.84363783E-01
  33   33   33     H    1   --   9.03900369E+01  1.01558247E+00 -4.05037471E-02  1.01592290E+00
  34   34   34     H    1   --   9.11001855E+01  9.97770614E-01 -9.33704794E-03  9.97745115E-01
  35   35   35     H    1   --   8.16872004E+01  9.97480842E-01  1.26851221E-02  9.97466578E-01
  36   36   36     H    1   --   9.12120275E+01  1.00199864E+00 -1.91972073E-02  1.00238786E+00
  37   37   37     H    1   --   9.23152626E+01  9.93224640E-01  7.10652721E-03  9.93164903E-01
  38   38   38     H    1   --   8.58978791E+01  9.94394608E-01  1.04617064E-01  9.94488463E-01
  39   39   39     H    1   --   9.08823557E+01  9.95360480E-01  2.88830154E-02  9.95416122E-01
  40   40   40     H    1   --   9.30397740E+01  1.01668371E+00  1.69522925E-02  1.01673942E+00
  41   41   41     H    1   --   9.00363382E+01  9.85078665E-01 -4.88500078E-03  9.85194277E-01
  42   42   42     H    1   --   9.23165942E+01  1.00116989E+00 -1.33780109E-02  1.00094069E+00
  43   43   43     H    1   --   9.14821441E+01  1.64122159E+00 -1.45693343E-01  1.63647015E+00
  44   44   44     H    1   --   9.10897979E+01  1.63964464E+00 -4.75245279E-01  1.63475028E+00
  45   45   45     Si   14  --   7.79773646E+01  1.38887460E+01 -1.02886522E+00  3.04554709E+00
  46   46   46     Si   14  --   7.81265909E+01  1.37949124E+01 -1.02981187E+00  3.04573842E+00
  47   47   47     Mo   42  --   9.59104621E+01  4.06648109E+01 -2.13958582E+00  1.36699240E+01
  48   48   48     Mo   42  --   9.73175765E+01  4.60544640E+01 -4.59644163E+00  1.35165015E+01
  49   49   49     Mo   42  --   9.72955073E+01  4.66921100E+01 -4.04659949E+00  1.35166661E+01
  50   50   50     Mo   42  --   9.73156137E+01  4.65109074E+01 -4.41541171E+00  1.35172530E+01
  51   51   51     Mo   42  --   9.72722491E+01  4.70864565E+01 -4.58330023E+00  1.35165361E+01
  52   52   52     Mo   42  --   9.59058684E+01  4.00449277E+01 -6.70679385E-01  1.36697153E+01
------------------------------------------------------------------------------------------------
  Sum                            4.29965271E+03  3.43250267E+02 -1.96045402E-11  1.35999999E+02
```

critic2 took 6.8 s, reading the grids included, with 16 threads (AMD EPYC).

The basins hold 136.000 of the cell's 136 valence electrons, and fill 637.14 of its 637.14 Å³. An atom's charge is the valence count that the calculation gives it, less the electrons N in its basin. Its radius is that of a sphere of the basin's volume.

| Site | Atoms | Fractional position | Valence | N | Charge (e) | Volume (Å³) | Radius (Å) |
| --- | --- | --- | --- | --- | --- | --- | --- |
| Si1 | 1 | 0.414 0.682 0.094 | 4 | 3.046 | +0.954 | 11.55 | 1.40 |
| Si2 | 1 | 0.830 0.116 0.908 | 4 | 3.046 | +0.954 | 11.58 | 1.40 |
| Mo1 | 1 | 0.371 0.648 0.998 | 14 | 13.670 | +0.330 | 14.21 | 1.50 |
| Mo2 | 1 | 0.848 0.630 0.948 | 14 | 13.517 | +0.483 | 14.42 | 1.51 |
| Mo3 | 1 | 0.396 0.168 0.054 | 14 | 13.517 | +0.483 | 14.42 | 1.51 |
| Mo4 | 1 | 0.348 0.130 0.948 | 14 | 13.517 | +0.483 | 14.42 | 1.51 |
| Mo5 | 1 | 0.896 0.668 0.054 | 14 | 13.517 | +0.483 | 14.41 | 1.51 |
| Mo6 | 1 | 0.874 0.150 0.004 | 14 | 13.670 | +0.330 | 14.21 | 1.50 |
| H1 | 1 | 0.872 0.649 0.001 | 1 | 1.469 | -0.469 | 3.43 | 0.94 |
| H2 | 1 | 0.372 0.149 0.001 | 1 | 1.469 | -0.469 | 3.43 | 0.94 |
| H3 | 1 | 0.346 0.629 0.944 | 1 | 1.431 | -0.431 | 4.62 | 1.03 |
| H4 | 1 | 0.918 0.684 0.099 | 1 | 1.356 | -0.356 | 7.44 | 1.21 |
| H5 | 1 | 0.326 0.113 0.903 | 1 | 1.357 | -0.357 | 7.47 | 1.21 |
| H6 | 1 | 0.898 0.169 0.058 | 1 | 1.432 | -0.432 | 4.61 | 1.03 |
| H7 | 1 | 0.416 0.182 0.099 | 1 | 1.358 | -0.358 | 7.40 | 1.21 |
| H8 | 1 | 0.828 0.617 0.903 | 1 | 1.356 | -0.356 | 7.50 | 1.21 |
| H9 | 1 | 0.186 0.490 0.679 | 1 | 1.020 | -0.020 | 14.02 | 1.50 |
| H10 | 1 | 0.509 0.893 0.461 | 1 | 1.001 | -0.001 | 13.61 | 1.48 |
| H11 | 1 | 0.687 0.070 0.545 | 1 | 0.995 | +0.005 | 13.57 | 1.48 |
| H12 | 1 | 0.977 0.452 0.411 | 1 | 1.004 | -0.004 | 13.70 | 1.48 |
| H13 | 1 | 0.039 0.540 0.498 | 1 | 1.007 | -0.007 | 13.71 | 1.48 |
| H14 | 1 | 0.171 0.613 0.665 | 1 | 0.979 | +0.021 | 13.54 | 1.48 |
| H15 | 1 | 0.638 0.998 0.454 | 1 | 0.998 | +0.002 | 13.67 | 1.48 |
| H16 | 1 | 0.171 0.423 0.504 | 1 | 0.993 | +0.007 | 13.54 | 1.48 |
| H17 | 1 | 0.117 0.368 0.420 | 1 | 0.995 | +0.005 | 13.58 | 1.48 |
| H18 | 1 | 0.564 0.934 0.543 | 1 | 1.005 | -0.005 | 13.54 | 1.48 |
| H19 | 1 | 0.590 0.904 0.367 | 1 | 0.999 | +0.001 | 13.66 | 1.48 |
| H20 | 1 | 0.197 0.456 0.590 | 1 | 1.005 | -0.005 | 13.64 | 1.48 |
| H21 | 1 | 0.280 0.655 0.754 | 1 | 0.996 | +0.004 | 13.54 | 1.48 |
| H22 | 1 | 0.076 0.301 0.335 | 1 | 0.999 | +0.001 | 13.66 | 1.48 |
| H23 | 1 | 0.690 0.112 0.635 | 1 | 0.998 | +0.002 | 13.71 | 1.48 |
| H24 | 1 | 0.901 0.280 0.238 | 1 | 1.002 | -0.002 | 13.81 | 1.49 |
| H25 | 1 | 0.424 0.768 0.292 | 1 | 0.998 | +0.002 | 13.59 | 1.48 |
| H26 | 1 | 0.694 0.131 0.722 | 1 | 1.007 | -0.007 | 13.71 | 1.48 |
| H27 | 1 | 0.255 0.532 0.850 | 1 | 1.004 | -0.004 | 11.20 | 1.39 |
| H28 | 1 | 0.937 0.359 0.324 | 1 | 1.001 | -0.001 | 13.63 | 1.48 |
| H29 | 1 | 0.632 0.973 0.623 | 1 | 1.002 | -0.002 | 13.64 | 1.48 |
| H30 | 1 | 0.880 0.229 0.148 | 1 | 1.007 | -0.007 | 10.57 | 1.36 |
| H31 | 1 | 0.204 0.521 0.763 | 1 | 1.005 | -0.005 | 13.68 | 1.48 |
| H32 | 1 | 0.512 0.745 0.196 | 1 | 0.984 | +0.016 | 13.23 | 1.47 |
| H33 | 1 | 0.723 0.170 0.803 | 1 | 1.016 | -0.016 | 13.39 | 1.47 |
| H34 | 1 | 0.042 0.238 0.250 | 1 | 0.998 | +0.002 | 13.50 | 1.48 |
| H35 | 1 | 0.361 0.667 0.844 | 1 | 0.998 | +0.002 | 12.10 | 1.42 |
| H36 | 1 | 0.556 0.819 0.281 | 1 | 1.002 | -0.002 | 13.52 | 1.48 |
| H37 | 1 | 0.714 0.996 0.708 | 1 | 0.993 | +0.007 | 13.68 | 1.48 |
| H38 | 1 | 0.011 0.169 0.160 | 1 | 0.995 | +0.005 | 12.73 | 1.45 |
| H39 | 1 | 0.096 0.590 0.582 | 1 | 0.995 | +0.005 | 13.47 | 1.48 |
| H40 | 1 | 0.393 0.720 0.210 | 1 | 1.017 | -0.017 | 13.79 | 1.49 |
| H41 | 1 | 0.819 0.031 0.795 | 1 | 0.985 | +0.015 | 13.34 | 1.47 |
| H42 | 1 | 0.461 0.838 0.378 | 1 | 1.001 | -0.001 | 13.68 | 1.48 |
| H43 | 1 | 0.812 0.104 0.870 | 1 | 1.637 | -0.637 | 13.56 | 1.48 |
| H44 | 1 | 0.433 0.695 0.132 | 1 | 1.635 | -0.635 | 13.50 | 1.48 |

For an error bar the charges were found again in r²SCAN with lighter settings: 500 eV, a 6×6×1 mesh, a grid of 48×48×480 points and no rVV10.

```
* Integrated atomic properties
# Integrable properties 1 to 4
# Id   cp   ncp   Name  Z   mult     Volume            Pop             Lap          electrons
  1    1    1      H    1   --   2.31087748E+01  1.46523063E+00 -2.09933131E+00  1.46525842E+00
  2    2    2      H    1   --   2.31105827E+01  1.46520343E+00 -2.71177485E+00  1.46523271E+00
  3    3    3      H    1   --   3.09052117E+01  1.42831288E+00  3.38872316E-01  1.42832337E+00
  4    4    4      H    1   --   5.03370158E+01  1.36032751E+00 -2.98692415E+00  1.36023180E+00
  5    5    5      H    1   --   5.05305510E+01  1.36100920E+00 -4.91416799E-01  1.36100365E+00
  6    6    6      H    1   --   3.08301613E+01  1.42829263E+00  2.62212809E+01  1.42817696E+00
  7    7    7      H    1   --   5.00818162E+01  1.36210855E+00 -2.86391358E+00  1.36202872E+00
  8    8    8      H    1   --   5.07271417E+01  1.36041688E+00  2.85507967E-01  1.36040548E+00
  9    9    9      H    1   --   9.34581659E+01  1.00348577E+00 -7.56851776E-02  1.00345123E+00
  10   10   10     H    1   --   9.21600652E+01  1.00706338E+00 -6.82451162E-02  1.00647529E+00
  11   11   11     H    1   --   9.10361067E+01  9.87625252E-01 -9.31179813E-02  9.87381183E-01
  12   12   12     H    1   --   9.29462147E+01  1.01054551E+00 -7.83397833E-02  1.01017600E+00
  13   13   13     H    1   --   8.95356665E+01  9.64470945E-01 -2.79420425E-02  9.63737300E-01
  14   14   14     H    1   --   9.28757407E+01  9.96723419E-01  4.79637790E-02  9.96694535E-01
  15   15   15     H    1   --   9.18443431E+01  9.92938901E-01  1.07900259E-01  9.92270327E-01
  16   16   16     H    1   --   9.43109674E+01  1.03549195E+00  1.28123854E-01  1.03518890E+00
  17   17   17     H    1   --   9.12074374E+01  9.89472677E-01  3.07756719E-02  9.88955752E-01
  18   18   18     H    1   --   9.17533404E+01  1.01218890E+00  1.89670816E-02  1.01204886E+00
  19   19   19     H    1   --   9.09350932E+01  9.81207388E-01 -1.33238938E-03  9.81184674E-01
  20   20   20     H    1   --   8.97719234E+01  9.73723116E-01  2.33818227E-02  9.73629039E-01
  21   21   21     H    1   --   9.24882818E+01  1.01017948E+00 -2.77090000E-02  1.01031956E+00
  22   22   22     H    1   --   9.11456417E+01  9.84600853E-01 -3.89372509E-03  9.84915238E-01
  23   23   23     H    1   --   9.41678012E+01  1.01889173E+00 -7.39764158E-02  1.01907162E+00
  24   24   24     H    1   --   9.23051201E+01  9.91412068E-01 -6.63628145E-02  9.91377365E-01
  25   25   25     H    1   --   9.23171976E+01  1.00688132E+00 -2.92951488E-02  1.00734117E+00
  26   26   26     H    1   --   9.17939572E+01  9.95997027E-01  8.68854822E-02  9.95913515E-01
  27   27   27     H    1   --   7.40600719E+01  9.80968344E-01 -1.87726921E-01  9.80994006E-01
  28   28   28     H    1   --   9.30342384E+01  1.01539489E+00  6.61885457E-03  1.01590069E+00
  29   29   29     H    1   --   9.05147616E+01  9.81255840E-01  5.04399305E-02  9.81206442E-01
  30   30   30     H    1   --   7.13216774E+01  1.01208851E+00  9.93878960E-01  1.01218401E+00
  31   31   31     H    1   --   9.11401878E+01  9.89808524E-01 -4.43848793E-02  9.89835160E-01
  32   32   32     H    1   --   9.15420668E+01  1.01329887E+00  7.14382397E-02  1.01319171E+00
  33   33   33     H    1   --   8.93967872E+01  1.00086551E+00  1.18617007E-01  1.00109491E+00
  34   34   34     H    1   --   9.19205942E+01  1.00859558E+00 -1.45424355E-02  1.00872175E+00
  35   35   35     H    1   --   8.32898512E+01  1.01990725E+00 -5.66407196E-02  1.02013616E+00
  36   36   36     H    1   --   9.05588169E+01  9.93010991E-01 -2.19523545E-02  9.93362480E-01
  37   37   37     H    1   --   9.32649177E+01  1.00416325E+00  3.71043454E-02  1.00409780E+00
  38   38   38     H    1   --   8.59383795E+01  9.88745809E-01  4.49853345E-01  9.88743989E-01
  39   39   39     H    1   --   9.29214353E+01  1.02611031E+00 -1.02162745E-02  1.02629331E+00
  40   40   40     H    1   --   9.09771077E+01  9.88024417E-01  1.79381417E-02  9.87861708E-01
  41   41   41     H    1   --   9.10016114E+01  9.99789737E-01 -1.78913356E-02  1.00000580E+00
  42   42   42     H    1   --   9.36292630E+01  1.01885614E+00 -1.64701984E-02  1.01889626E+00
  43   43   43     H    1   --   9.16192417E+01  1.63814091E+00 -7.71689294E-01  1.63348988E+00
  44   44   44     H    1   --   9.12744399E+01  1.63626371E+00 -9.42463839E-01  1.63170088E+00
  45   45   45     Si   14  --   7.73908207E+01  1.36647484E+01  2.81081190E+00  3.03124240E+00
  46   46   46     Si   14  --   7.75255588E+01  1.28733293E+01  1.54114093E+00  3.03136459E+00
  47   47   47     Mo   42  --   9.59225161E+01  4.57400334E+01  1.49887065E+00  1.36729635E+01
  48   48   48     Mo   42  --   9.74697934E+01  4.03593964E+01 -1.49550018E+00  1.35228814E+01
  49   49   49     Mo   42  --   9.74464645E+01  7.64207986E+01 -7.54818429E+00  1.35230733E+01
  50   50   50     Mo   42  --   9.74554127E+01  4.03770559E+01 -2.21687520E+00  1.35233123E+01
  51   51   51     Mo   42  --   9.74266295E+01  7.23715561E+01 -8.01059025E+00  1.35233464E+01
  52   52   52     Mo   42  --   9.59257427E+01  4.72563613E+01 -1.83198299E+00  1.36733066E+01
------------------------------------------------------------------------------------------------
  Sum                            4.29965271E+03  3.97572369E+02 -1.99555927E-11  1.36000000E+02
```

critic2 took 6.0 s, reading the grids included, with 16 threads (AMD EPYC).

The error bar is the size of the change in each element's mean. It covers the settings, but neither the functional nor the choice of how to divide space.

| Element | First run (e) | Lighter settings (e) | ± |
| --- | --- | --- | --- |
| Si | +0.954 | +0.969 | 0.014 |
| Mo | +0.432 | +0.427 | 0.005 |
| H | -0.102 | -0.102 | 0.000 |

Hirshfeld's rule divides space otherwise. It shares the density at each point among the atoms in proportion to their free, neutral densities, and usually gives smaller charges. Here it was applied to the smooth valence density of the first run.

```
* Integrated atomic properties
# Integrable properties 1 to 4
# Id   cp   ncp   Name  Z   mult     Volume            Pop             Lap          electrons
  1    1    1      H    1   --   1.66801357E+01  1.12859315E+00  5.40012738E-01  1.12302707E+00
  2    2    2      H    1   --   1.66818316E+01  1.12857670E+00  5.40039902E-01  1.12300285E+00
  3    3    3      H    1   --   2.14079521E+01  1.11031669E+00  4.03984382E-01  1.10547864E+00
  4    4    4      H    1   --   3.49218881E+01  1.06427818E+00  1.58927439E-01  1.05639158E+00
  5    5    5      H    1   --   3.49002958E+01  1.06467081E+00  1.59222506E-01  1.05690518E+00
  6    6    6      H    1   --   2.13634713E+01  1.11041296E+00  4.03956069E-01  1.10559449E+00
  7    7    7      H    1   --   3.46231249E+01  1.06476369E+00  1.56204889E-01  1.05687055E+00
  8    8    8      H    1   --   3.50821458E+01  1.06444805E+00  1.59762034E-01  1.05667787E+00
  9    9    9      H    1   --   9.33258471E+01  1.00004449E+00  1.73493408E-03  9.99737584E-01
  10   10   10     H    1   --   9.17322236E+01  1.00061276E+00 -5.41467145E-04  1.00014514E+00
  11   11   11     H    1   --   9.17607700E+01  9.99140579E-01  5.11984504E-04  9.99192957E-01
  12   12   12     H    1   --   9.22579552E+01  9.99482479E-01  1.83943933E-03  9.99039539E-01
  13   13   13     H    1   --   9.20321417E+01  9.99778573E-01 -2.57085065E-04  9.99356386E-01
  14   14   14     H    1   --   9.30691659E+01  1.00056754E+00  2.80962177E-04  1.00050157E+00
  15   15   15     H    1   --   9.23625523E+01  9.99822114E-01  1.20862268E-03  9.99163555E-01
  16   16   16     H    1   --   9.18573712E+01  9.99818839E-01 -8.98183368E-04  9.99615841E-01
  17   17   17     H    1   --   9.19376905E+01  1.00061148E+00 -1.82733908E-03  1.00009994E+00
  18   18   18     H    1   --   9.10229062E+01  1.00017393E+00 -2.52699935E-03  1.00015946E+00
  19   19   19     H    1   --   9.23476180E+01  9.99537592E-01  1.43457009E-03  9.99634549E-01
  20   20   20     H    1   --   9.17072392E+01  9.99029240E-01  1.67153716E-03  9.99231018E-01
  21   21   21     H    1   --   9.18941147E+01  9.99436017E-01  1.43722401E-03  9.99596912E-01
  22   22   22     H    1   --   9.21761871E+01  1.00045012E+00 -6.11650781E-04  1.00059924E+00
  23   23   23     H    1   --   9.27832600E+01  9.99240636E-01  2.82241370E-03  9.99192082E-01
  24   24   24     H    1   --   9.27993678E+01  9.99711304E-01  5.27675819E-04  9.99669014E-01
  25   25   25     H    1   --   9.16191831E+01  9.99949156E-01 -6.62465300E-04  1.00014857E+00
  26   26   26     H    1   --   9.20919206E+01  1.00074985E+00 -2.33345282E-04  1.00060756E+00
  27   27   27     H    1   --   7.45351719E+01  9.99714599E-01 -1.32176121E-02  9.99629832E-01
  28   28   28     H    1   --   9.19899933E+01  9.99667492E-01  1.04257186E-03  1.00011165E+00
  29   29   29     H    1   --   9.18557058E+01  1.00109776E+00 -1.69387074E-03  1.00117172E+00
  30   30   30     H    1   --   7.11853352E+01  1.00180174E+00 -1.55171139E-02  1.00181806E+00
  31   31   31     H    1   --   9.17227084E+01  1.00053103E+00 -1.83415952E-03  1.00076098E+00
  32   32   32     H    1   --   9.01015556E+01  1.00198507E+00 -2.08977135E-03  1.00189140E+00
  33   33   33     H    1   --   8.92296070E+01  1.00073744E+00 -3.09391611E-03  1.00096801E+00
  34   34   34     H    1   --   9.15913716E+01  1.00039466E+00 -3.58244974E-04  1.00040797E+00
  35   35   35     H    1   --   7.99605300E+01  9.97213657E-01 -1.07813171E-02  9.97173802E-01
  36   36   36     H    1   --   9.11507245E+01  9.99569416E-01 -4.08555156E-04  9.99895810E-01
  37   37   37     H    1   --   9.28952134E+01  9.99749969E-01  1.69909202E-03  9.99686402E-01
  38   38   38     H    1   --   8.33550106E+01  9.95640914E-01 -7.19814207E-03  9.95687177E-01
  39   39   39     H    1   --   9.10514418E+01  1.00062752E+00 -2.58974784E-03  1.00074791E+00
  40   40   40     H    1   --   9.15123989E+01  1.00019015E+00  7.34400515E-04  1.00015206E+00
  41   41   41     H    1   --   9.06476020E+01  9.99510014E-01 -1.37056171E-03  9.99701407E-01
  42   42   42     H    1   --   9.21935743E+01  1.00072198E+00 -7.22573945E-04  1.00053833E+00
  43   43   43     H    1   --   5.71397462E+01  1.06190885E+00  2.11611499E-02  1.04643668E+00
  44   44   44     H    1   --   5.69543765E+01  1.06091100E+00  2.14015310E-02  1.04526835E+00
  45   45   45     Si   14  --   1.27797101E+02  1.47845774E+01  6.34864833E-01  3.99020821E+00
  46   46   46     Si   14  --   1.28075229E+02  1.46910432E+01  6.36612099E-01  3.99068751E+00
  47   47   47     Mo   42  --   1.01020411E+02  4.09080917E+01 -4.59148778E-01  1.39170435E+01
  48   48   48     Mo   42  --   1.12152939E+02  4.63992008E+01 -7.15731143E-01  1.38532821E+01
  49   49   49     Mo   42  --   1.11963952E+02  4.70367945E+01 -7.14644187E-01  1.38534141E+01
  50   50   50     Mo   42  --   1.12125915E+02  4.68548403E+01 -7.16609341E-01  1.38532796E+01
  51   51   51     Mo   42  --   1.11991121E+02  4.74312255E+01 -7.14697493E-01  1.38533631E+01
  52   52   52     Mo   42  --   1.01015613E+02  4.02883039E+01 -4.63829935E-01  1.39170345E+01
------------------------------------------------------------------------------------------------
  Sum                            4.29965271E+03  3.43250267E+02 -4.35632919E-10  1.35999999E+02
```

critic2 took 16.3 s, reading the grids included, with 16 threads (AMD EPYC).

| Element | Valence | Mean N | Hirshfeld charge (e) | Bader charge (e) |
| --- | --- | --- | --- | --- |
| Si | 4 | 3.990 | +0.010 | +0.954 |
| Mo | 14 | 13.875 | +0.125 | +0.432 |
| H | 1 | 1.018 | -0.018 | -0.102 |

The nominal charges are oxidation states that were assumed with the composition, and not calculated, so they need not be this structure's. Against them the mean Bader charges are Si +0.95 for +4 (24%), Mo +0.43 for +6 (7%) and H -0.10 for -1 (10%).

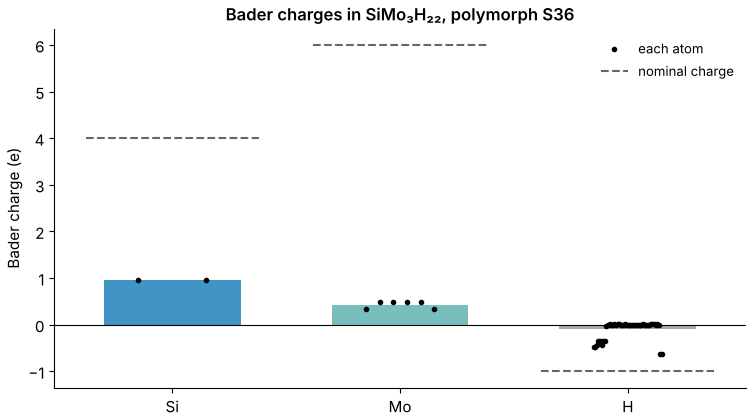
The Bader charge of each atom (dots) and each element's mean (bars), with the assumed nominal charges (dashed).

Neighbours are pairs with no third atom in the sphere that they span, and within 1.2 times either atom's nearest distance, with each distance scaled by the two covalent radii. A contact with under a fifth of the density of the densest one between the same elements is left out, as is one whose line dips twice. Along each pair's straight line the density of all electrons was interpolated, and its least value found. That lies close to the bond critical point of an unbent bond. It is low where closed shells touch, and higher where electrons are shared. Its place divides the distance into two radii.

| Pair | Distance (Å) | In the cell | Least density (e/Å³) | First radius (Å) | Second radius (Å) |
| --- | --- | --- | --- | --- | --- |
| H14–H9 | 0.743 | 1 | 1.849 | 0.37 | 0.37 |
| H19–H42 | 0.743 | 1 | 1.848 | 0.37 | 0.37 |
| H23–H29 | 0.743 | 1 | 1.849 | 0.37 | 0.37 |
| H10–H15 | 0.744 | 1 | 1.849 | 0.37 | 0.37 |
| H11–H18 | 0.744 | 1 | 1.848 | 0.37 | 0.37 |
| H12–H17 | 0.744 | 1 | 1.849 | 0.37 | 0.37 |
| H13–H16 | 0.744 | 1 | 1.848 | 0.37 | 0.37 |
| H20–H39 | 0.744 | 1 | 1.848 | 0.37 | 0.37 |
| H21–H31 | 0.744 | 1 | 1.847 | 0.37 | 0.37 |
| H22–H28 | 0.744 | 1 | 1.848 | 0.37 | 0.37 |
| H24–H34 | 0.744 | 1 | 1.847 | 0.37 | 0.37 |
| H25–H36 | 0.744 | 1 | 1.847 | 0.37 | 0.37 |
| H26–H37 | 0.744 | 1 | 1.848 | 0.37 | 0.37 |
| H32–H40 | 0.744 | 1 | 1.844 | 0.37 | 0.37 |
| H33–H41 | 0.744 | 1 | 1.845 | 0.37 | 0.37 |
| H27–H35 | 0.746 | 1 | 1.832 | 0.37 | 0.37 |
| H30–H38 | 0.746 | 1 | 1.833 | 0.37 | 0.37 |
| Si1–H44 | 1.483 | 1 | 0.870 | 0.74 | 0.74 |
| Si2–H43 | 1.484 | 1 | 0.868 | 0.74 | 0.74 |
| Mo2–H8 | 1.736 | 1 | 0.734 | 1.13 | 0.61 |
| Mo3–H7 | 1.736 | 1 | 0.734 | 1.13 | 0.61 |
| Mo4–H5 | 1.736 | 1 | 0.734 | 1.13 | 0.61 |
| Mo5–H4 | 1.736 | 1 | 0.734 | 1.13 | 0.61 |
| Mo1–H1 | 2.034 | 1 | 0.388 | 1.26 | 0.77 |
| Mo6–H1 | 2.034 | 1 | 0.388 | 1.26 | 0.77 |
| Mo6–H2 | 2.034 | 1 | 0.388 | 1.26 | 0.77 |
| Mo1–H2 | 2.035 | 2 | 0.387 | 1.26 | 0.77 |
| Mo1–H1 | 2.035 | 1 | 0.387 | 1.26 | 0.77 |
| Mo6–H2 | 2.035 | 1 | 0.387 | 1.26 | 0.77 |
| Mo3–H6 | 2.036 | 1 | 0.363 | 1.24 | 0.79 |
| Mo6–H1 | 2.036 | 1 | 0.387 | 1.26 | 0.77 |
| Mo2–H3 | 2.037 | 2 | 0.362 | 1.24 | 0.79 |
| Mo3–H6 | 2.037 | 1 | 0.362 | 1.24 | 0.79 |
| Mo4–H3 | 2.037 | 2 | 0.362 | 1.24 | 0.79 |
| Mo5–H6 | 2.037 | 2 | 0.362 | 1.24 | 0.79 |
| Mo2–H1 | 2.044 | 1 | 0.352 | 1.25 | 0.80 |
| Mo3–H2 | 2.044 | 1 | 0.352 | 1.25 | 0.80 |
| Mo4–H2 | 2.044 | 1 | 0.352 | 1.25 | 0.80 |
| Mo5–H1 | 2.044 | 1 | 0.352 | 1.25 | 0.80 |
| Mo6–H6 | 2.072 | 1 | 0.360 | 1.24 | 0.83 |
| Mo1–H3 | 2.073 | 1 | 0.360 | 1.24 | 0.83 |
| Si1–Mo5 | 2.550 | 1 | 0.423 | 1.22 | 1.33 |
| Si1–Mo3 | 2.551 | 1 | 0.423 | 1.22 | 1.33 |
| Si2–Mo4 | 2.551 | 1 | 0.422 | 1.22 | 1.33 |
| Si2–Mo2 | 2.551 | 1 | 0.423 | 1.22 | 1.33 |
| Si2–Mo4 | 2.552 | 1 | 0.422 | 1.22 | 1.33 |
| Si1–Mo3 | 2.553 | 1 | 0.422 | 1.23 | 1.33 |
| Si2–Mo2 | 2.553 | 1 | 0.422 | 1.23 | 1.33 |
| Si1–Mo5 | 2.554 | 1 | 0.421 | 1.23 | 1.33 |
| Mo1–Mo2 | 2.792 | 1 | 0.375 | 1.40 | 1.40 |
| Mo1–Mo4 | 2.792 | 1 | 0.375 | 1.40 | 1.40 |
| Mo3–Mo6 | 2.792 | 1 | 0.375 | 1.40 | 1.40 |
| Mo5–Mo6 | 2.792 | 1 | 0.375 | 1.40 | 1.40 |
| Mo1–Mo4 | 2.793 | 1 | 0.374 | 1.40 | 1.40 |
| Mo1–Mo2 | 2.793 | 1 | 0.375 | 1.40 | 1.40 |
| Mo3–Mo6 | 2.793 | 1 | 0.375 | 1.40 | 1.40 |
| Mo5–Mo6 | 2.793 | 1 | 0.375 | 1.40 | 1.40 |
| Mo2–Mo4 | 2.872 | 3 | 0.326 | 1.44 | 1.44 |
| Mo3–Mo5 | 2.872 | 4 | 0.326 | 1.44 | 1.44 |
| Mo2–Mo4 | 2.873 | 1 | 0.326 | 1.44 | 1.44 |

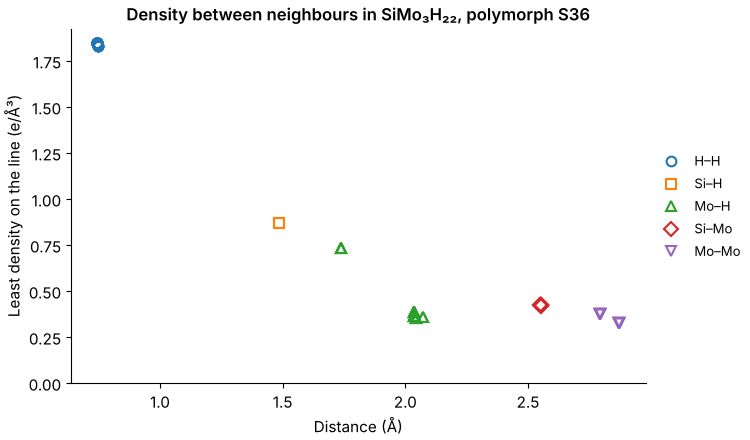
The least electron density on the straight line between each pair of neighbours, against their distance.

This is the density in e/Å³ along the densest contact of each pair of elements, against the share of the way from the first atom to the second.

| Share | H–H, 0.74 Å | Si–H, 1.48 Å | Mo–H, 1.74 Å | Si–Mo, 2.55 Å | Mo–Mo, 2.79 Å |
| --- | --- | --- | --- | --- | --- |
| 0.15 | 2.39 | 44.1 | 73.4 | 7.39 | 9.93 |
| 0.20 | 2.22 | 20 | 19 | 1.79 | 5.57 |
| 0.25 | 2.09 | 8.56 | 8.92 | 0.718 | 2.9 |
| 0.30 | 2 | 3.7 | 6.21 | 0.53 | 1.43 |
| 0.35 | 1.93 | 1.81 | 4.29 | 0.481 | 0.768 |
| 0.40 | 1.88 | 1.12 | 2.82 | 0.449 | 0.499 |
| 0.45 | 1.86 | 0.91 | 1.83 | 0.427 | 0.399 |
| 0.50 | 1.85 | 0.87 | 1.25 | 0.426 | 0.375 |
| 0.55 | 1.86 | 0.891 | 0.93 | 0.472 | 0.404 |
| 0.60 | 1.88 | 0.94 | 0.777 | 0.627 | 0.507 |
| 0.65 | 1.93 | 1.01 | 0.734 | 1.03 | 0.783 |
| 0.70 | 2 | 1.11 | 0.769 | 1.93 | 1.45 |
| 0.75 | 2.1 | 1.25 | 0.868 | 3.72 | 2.93 |
| 0.80 | 2.23 | 1.42 | 1.03 | 6.49 | 5.6 |
| 0.85 | 2.39 | 1.64 | 1.25 | 12.8 | 9.95 |

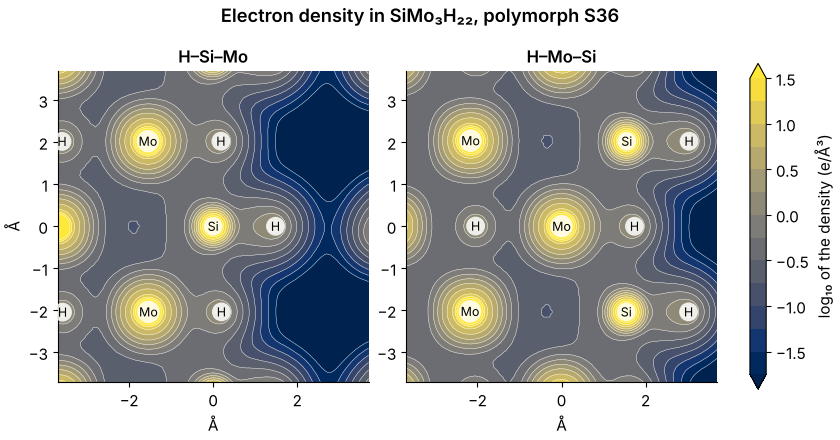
The density of all electrons in planes through H–Si–Mo and H–Mo–Si, with contours a quarter of a decade apart. Atoms within 0.35 Å of a plane are labelled.

The electron localisation function, ELF, is near 1 where electrons pair, 0.5 in a uniform gas, and near 0 between closed shells. It was found from the smooth valence orbitals on a grid of 24×24×240 points, so it is only qualitative near a nucleus, and means nothing inside the cores. These are its values along the same lines.

| Share | H–H | Si–H | Mo–H | Si–Mo | Mo–Mo |
| --- | --- | --- | --- | --- | --- |
| 0.25 | 1.00 | 0.54 | 0.77 | 0.61 | 0.74 |
| 0.30 | 1.00 | 0.74 | 0.78 | 0.70 | 0.54 |
| 0.35 | 1.00 | 0.88 | 0.75 | 0.72 | 0.34 |
| 0.40 | 1.00 | 0.95 | 0.66 | 0.66 | 0.28 |
| 0.45 | 1.00 | 0.98 | 0.52 | 0.53 | 0.33 |
| 0.50 | 1.00 | 0.98 | 0.39 | 0.36 | 0.37 |
| 0.55 | 1.00 | 0.99 | 0.32 | 0.24 | 0.35 |
| 0.60 | 1.00 | 0.99 | 0.35 | 0.22 | 0.32 |
| 0.65 | 1.00 | 1.00 | 0.49 | 0.34 | 0.38 |
| 0.70 | 1.00 | 1.00 | 0.69 | 0.57 | 0.57 |
| 0.75 | 1.00 | 1.00 | 0.88 | 0.74 | 0.75 |

| Pair | Mean ELF where the density is least |
| --- | --- |
| H–H | 1.00 |
| Si–H | 0.98 |
| Mo–H | 0.25 |
| Si–Mo | 0.43 |
| Mo–Mo | 0.35 |

Only the outer shell of Si counts in this ELF, which raises it beside that element even where a bond is ionic. A high value there doesn't show covalent bonding.

Its maxima above 0.6 that lie over 0.45 Å from every nucleus mark bonding pairs, lone pairs, or the closed outer shell of an anion or a cation. One this close to a heavy atom can lie inside its core. In a void with almost no density the function is unreliable. Those over 0.5 Å beyond the nearest atom's covalent radius aren't listed. This is the highest beside each site.

| Nearest site | ELF | Fractional position | Distance (Å) | Next nearest | Its distance (Å) |
| --- | --- | --- | --- | --- | --- |
| H18 | 1.00 | 0.625 0.000 0.533 | 0.53 | H11 | 0.57 |
| H29 | 1.00 | 0.583 0.958 0.633 | 0.47 | H23 | 0.76 |
| H37 | 1.00 | 0.583 0.958 0.708 | 0.55 | H26 | 0.95 |
| H15 | 1.00 | 0.625 0.000 0.467 | 0.48 | H10 | 0.66 |
| H11 | 1.00 | 0.625 0.000 0.554 | 0.54 | H18 | 0.55 |
| H23 | 1.00 | 0.625 0.000 0.638 | 0.54 | H29 | 0.58 |
| H36 | 1.00 | 0.583 0.958 0.283 | 0.58 | H25 | 1.09 |
| H19 | 1.00 | 0.583 0.958 0.379 | 0.52 | H42 | 0.70 |
| H10 | 1.00 | 0.583 0.958 0.471 | 0.52 | H15 | 0.71 |
| H26 | 1.00 | 0.625 0.042 0.721 | 0.46 | H37 | 0.64 |
| H42 | 1.00 | 0.583 0.750 0.375 | 0.62 | H19 | 0.71 |
| H32 | 1.00 | 0.583 0.792 0.204 | 0.45 | H40 | 0.86 |
| H33 | 1.00 | 0.583 0.125 0.804 | 0.60 | H41 | 1.10 |
| H41 | 1.00 | 0.667 0.000 0.792 | 0.64 | H33 | 0.82 |

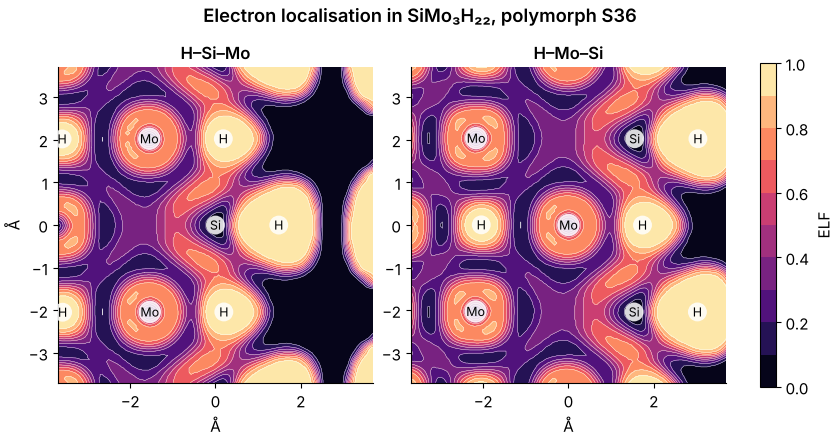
The electron localisation function of the valence electrons in planes through H–Si–Mo and H–Mo–Si. Atoms within 0.35 Å of a plane are labelled, and values inside their cores mean nothing. Any specks or ragged edges where the density is low are numerical noise.

VASP averages an electron's electrostatic energy in the smooth density over a small sphere round each nucleus. Between atoms of one element, a lower energy tends to bind the core electrons more tightly. It isn't a core level, which also feels exchange and correlation, and the true shape of the atom's own shells inside its sphere. So calculated core levels can split by more or less. These are VASP's values in eV, with the atoms in order of atomic number.

```
 average (electrostatic) potential at core
       1 -38.5128       2 -38.5129       3 -37.8860       4 -36.9762       5 -36.9799
       6 -37.8892       7 -36.9837       8 -36.9734       9 -36.8149      10 -37.0108
      11 -36.9917      12 -36.9809      13 -37.0161      14 -36.8169      15 -37.0075
      16 -37.0172      17 -36.9833      18 -36.9936      19 -36.9270      20 -36.9300
      21 -36.8558      22 -36.8816      23 -36.8581      24 -36.8296      25 -36.8616
      26 -36.8246      27 -36.9405      28 -36.8827      29 -36.8620      30 -36.8983
      31 -36.8579      32 -36.8214      33 -36.8822      34 -36.8324      35 -36.9369
      36 -36.8619      37 -36.8232      38 -36.8829      39 -36.9334      40 -36.8187
      41 -36.8808      42 -36.9285      43 -36.2710      44 -36.2605      45 -92.6314
      46 -92.6344      47-113.1671      48-113.3354      49-113.3347      50-113.3366
      51-113.3344      52-113.1677
```

| Site | Energy at the core (eV) | Below the element's mean (eV) | Madelung potential of the Bader charges (V) | Of the nominal charges (V) |
| --- | --- | --- | --- | --- |
| Si1 | -92.631 | 0.00 | -3.69 | +792.06 |
| Si2 | -92.634 | 0.00 | -3.76 | +792.56 |
| Mo1 | -113.167 | -0.11 | +9.60 | +1117.38 |
| Mo2 | -113.335 | +0.06 | +7.05 | +1000.98 |
| Mo3 | -113.335 | +0.06 | +7.08 | +1000.69 |
| Mo4 | -113.337 | +0.06 | +7.05 | +1000.98 |
| Mo5 | -113.334 | +0.06 | +7.09 | +1000.75 |
| Mo6 | -113.168 | -0.11 | +9.60 | +1117.36 |
| H1 | -38.513 | +1.52 | +19.40 | +1203.81 |
| H2 | -38.513 | +1.52 | +19.41 | +1203.81 |
| H3 | -37.886 | +0.89 | +16.50 | +1062.22 |
| H4 | -36.976 | -0.02 | +10.18 | +814.32 |
| H5 | -36.980 | -0.02 | +10.11 | +814.68 |
| H6 | -37.889 | +0.89 | +16.54 | +1061.95 |
| H7 | -36.984 | -0.01 | +10.19 | +814.19 |
| H8 | -36.973 | -0.02 | +10.10 | +814.71 |
| H9 | -36.815 | -0.18 | -3.06 | -473.94 |
| H10 | -37.011 | +0.01 | – | -772.72 |
| H11 | -36.992 | -0.01 | -3.46 | -769.22 |
| H12 | -36.981 | -0.02 | -3.32 | -707.54 |
| H13 | -37.016 | +0.02 | -3.23 | -788.16 |
| H14 | -36.817 | -0.18 | -3.85 | -520.59 |
| H15 | -37.008 | +0.01 | -3.41 | -766.63 |
| H16 | -37.017 | +0.02 | -3.51 | -788.17 |
| H17 | -36.983 | -0.01 | -3.50 | -723.08 |
| H18 | -36.994 | 0.00 | -3.28 | -771.03 |
| H19 | -36.927 | -0.07 | – | -610.03 |
| H20 | -36.930 | -0.07 | -3.29 | -709.63 |
| H21 | -36.856 | -0.14 | -3.66 | -155.24 |
| H22 | -36.882 | -0.12 | – | -516.01 |
| H23 | -36.858 | -0.14 | -3.44 | -610.80 |
| H24 | -36.830 | -0.17 | -3.49 | -102.90 |
| H25 | -36.862 | -0.14 | -3.56 | -358.05 |
| H26 | -36.825 | -0.17 | -3.41 | -306.21 |
| H27 | -36.941 | -0.06 | -2.28 | +415.73 |
| H28 | -36.883 | -0.11 | -3.48 | -477.02 |
| H29 | -36.862 | -0.14 | -3.36 | -640.98 |
| H30 | -36.898 | -0.10 | -1.85 | +442.78 |
| H31 | -36.858 | -0.14 | -3.49 | -106.80 |
| H32 | -36.821 | -0.18 | -4.04 | +132.48 |
| H33 | -36.882 | -0.12 | -3.46 | +112.25 |
| H34 | -36.832 | -0.17 | -3.58 | -164.06 |
| H35 | -36.937 | -0.06 | -2.72 | +375.84 |
| H36 | -36.862 | -0.14 | -3.49 | -310.02 |
| H37 | -36.823 | -0.17 | -3.65 | -362.04 |
| H38 | -36.883 | -0.11 | -2.76 | +359.14 |
| H39 | -36.933 | -0.06 | -3.47 | -722.50 |
| H40 | -36.819 | -0.18 | -3.30 | +51.21 |
| H41 | -36.881 | -0.12 | -4.01 | +67.71 |
| H42 | -36.928 | -0.07 | – | -637.84 |
| H43 | -36.271 | -0.73 | +7.46 | +574.93 |
| H44 | -36.261 | -0.74 | +7.56 | +574.61 |

The Madelung potentials are Ewald sums over point charges at the other nuclei. A higher one binds electrons more tightly, but it leaves out the atom's own charge and the shapes of its neighbours, so it need not follow small shifts. Their energy, E = ½ Σ qV, is -0.42 eV per atom with the Bader charges and 449.44 with the nominal ones.

## Powder patterns and thermal motion of polymorph S36

DFT here is VASP in r²SCAN+rVV10.

The phonons here are calculated in the learned interatomic potential that was used for the structure search.

A powder pattern is how a laboratory would recognise the phase. The lines' places follow from the cell by Bragg's law, λ = 2d sin θ, and their strengths from the structure factor F = Σ f·exp(−2π² g·U·g)·exp(2πi g·r), summed over the atoms. Here g is the reciprocal vector of length 1/d, r an atom's place, U its tensor of mean square displacements, and f its scattering strength. For X-rays f starts at the atomic number and falls with sin θ/λ, and for neutrons it's a fixed length, which doesn't grow with the atomic number. Both come from standard tables for neutral, natural atoms. The wavelength is set to λ = 1.5406 Å (copper Kα₁) throughout.

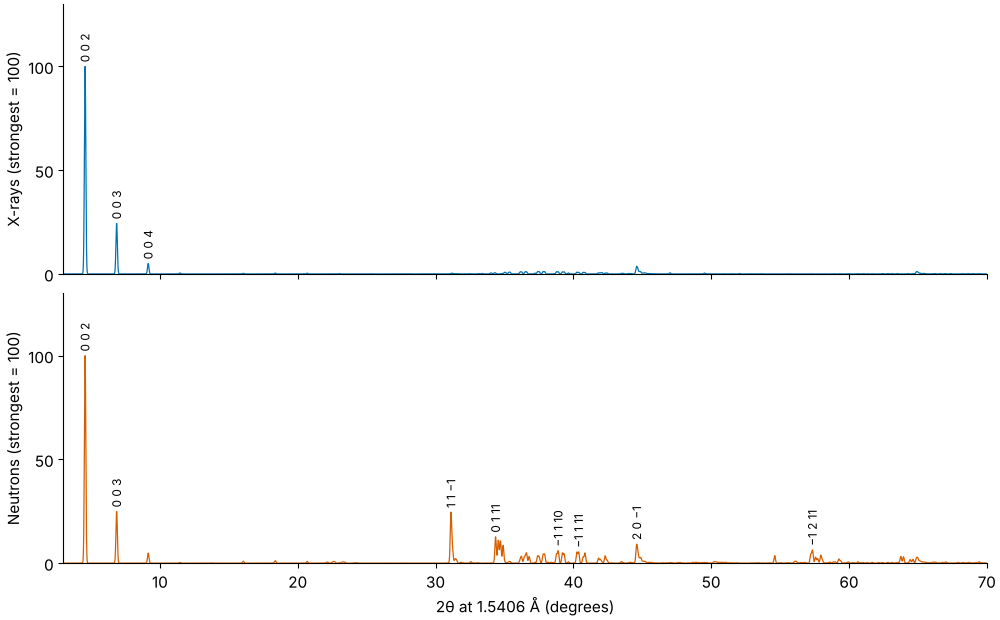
The calculated powder pattern of S36, for X-rays (top) and neutrons (bottom). Lines are given a full width of 0.12°, and some strong peaks are labelled, in the conventional cell of S36, by the reflection that adds the most at their top.

### Polymorph S36

DFT's static cell, in P1, has a = 4.061, b = 4.062 and c = 38.693 Å, with α = 92.1°, β = 92.8° and γ = 90.0°. No thermal expansion could be calculated for it, so that cell is used, and a warm sample's lines would shift.

Its harmonic phonons in the learned potential aren't all real as interpolated, so no thermal factors are applied, and the lines at high angles are too strong.

#### The strongest X-ray line, worked through

For 0 0 2, d = 19.3110 Å, so 2θ = 4.57° and sin θ/λ = 0.0259 per Å. Each element's sum is over its atoms in the calculated cell of 52, and holds their phases.

| Element | f (electrons) | Sum, real part | Imaginary part |
| --- | --- | --- | --- |
| H | 0.99 | −2.588 | −0.038 |
| Si | 13.84 | 0.784 | 0.010 |
| Mo | 41.70 | 5.145 | 0.066 |

Adding f times each sum gives |F| = 222.9 electrons. The line's strength is |F|² times the number of equivalent reflections, 2, times the Lorentz and polarisation factor (1 + cos²2θ)/(sin²θ·cos θ) = 1254.0. Neutrons have the same form without the factor 1 + cos²2θ.

#### Lines

From 2θ = 3.1° to 70°, 58 distinct reflections reach 1% of the strongest for X-rays or for neutrons. Reflections that overlap are listed apart.

| h k l | d (Å) | 2θ (°) | Equivalents | X-ray F (electrons) | X-ray strength (strongest = 100) | Neutron F (fm) | Neutron strength (strongest = 100) |
| --- | --- | --- | --- | --- | --- | --- | --- |
| 0 0 2 | 19.3110 | 4.57 | 2 | 222.9 | 100.0 | 47.5 | 100.0 |
| 0 0 3 | 12.8740 | 6.86 | 2 | 165.1 | 24.3 | 35.5 | 24.8 |
| 0 0 4 | 9.6555 | 9.15 | 2 | 100.4 | 5.0 | 20.9 | 4.9 |
| 0 0 8 | 4.8277 | 18.36 | 2 | 59.4 | 0.4 | 20.4 | 1.2 |
| 1 −1 0 | 2.8719 | 31.12 | 2 | 33.3 | 0.0 | 107.1 | 11.7 |
| 1 1 −1 | 2.8717 | 31.12 | 2 | 31.3 | 0.0 | 107.1 | 11.7 |
| 1 −1 1 | 2.8624 | 31.22 | 2 | 51.8 | 0.1 | 50.2 | 2.5 |
| 1 1 −2 | 2.8608 | 31.24 | 2 | 52.8 | 0.1 | 55.3 | 3.1 |
| 0 1 11 | 2.6081 | 34.36 | 2 | 10.8 | 0.0 | 121.8 | 12.6 |
| 1 0 11 | 2.5939 | 34.55 | 2 | 10.0 | 0.0 | 114.4 | 11.0 |
| 1 0 −12 | 2.5824 | 34.71 | 2 | 10.7 | 0.0 | 113.0 | 10.6 |
| 0 1 −12 | 2.5687 | 34.90 | 2 | 10.0 | 0.0 | 101.5 | 8.5 |
| 1 1 7 | 2.4836 | 36.14 | 2 | 174.1 | 0.9 | 45.8 | 1.6 |
| 0 1 12 | 2.4776 | 36.23 | 2 | 7.3 | 0.0 | 43.9 | 1.5 |
| −1 1 8 | 2.4767 | 36.24 | 2 | 177.1 | 0.9 | 45.0 | 1.6 |
| 1 0 12 | 2.4644 | 36.43 | 2 | 8.1 | 0.0 | 52.4 | 2.1 |
| 1 −1 8 | 2.4598 | 36.50 | 2 | 182.3 | 0.9 | 51.0 | 2.0 |
| 1 0 −13 | 2.4537 | 36.59 | 2 | 8.7 | 0.0 | 59.4 | 2.7 |
| 1 1 −9 | 2.4529 | 36.61 | 2 | 184.7 | 1.0 | 52.4 | 2.1 |
| 0 1 −13 | 2.4409 | 36.79 | 2 | 9.1 | 0.0 | 65.5 | 3.2 |
| 1 1 8 | 2.4024 | 37.40 | 2 | 196.9 | 1.0 | 67.6 | 3.3 |
| −1 1 9 | 2.3954 | 37.52 | 2 | 198.9 | 1.1 | 64.1 | 3.0 |
| 1 −1 9 | 2.3782 | 37.80 | 2 | 200.1 | 1.1 | 74.9 | 4.0 |
| 1 1 −10 | 2.3712 | 37.91 | 2 | 201.1 | 1.1 | 76.0 | 4.1 |
| 1 1 9 | 2.3203 | 38.78 | 2 | 203.7 | 1.0 | 76.9 | 4.0 |
| −1 1 10 | 2.3132 | 38.90 | 2 | 201.3 | 1.0 | 92.2 | 5.7 |
| 1 −1 10 | 2.2961 | 39.20 | 2 | 201.2 | 1.0 | 84.6 | 4.8 |
| 1 1 −11 | 2.2891 | 39.33 | 2 | 201.1 | 1.0 | 80.4 | 4.3 |
| 1 1 10 | 2.2385 | 40.26 | 2 | 189.8 | 0.8 | 90.2 | 5.2 |
| −1 1 11 | 2.2315 | 40.39 | 2 | 187.7 | 0.8 | 90.8 | 5.2 |
| 1 −1 11 | 2.2146 | 40.71 | 2 | 185.6 | 0.8 | 68.0 | 2.9 |
| 1 1 −12 | 2.2077 | 40.84 | 2 | 180.6 | 0.7 | 88.4 | 4.8 |
| 1 1 11 | 2.1580 | 41.83 | 2 | 162.3 | 0.6 | 63.3 | 2.4 |
| −1 1 12 | 2.1512 | 41.97 | 2 | 159.7 | 0.5 | 55.0 | 1.8 |
| 1 −1 12 | 2.1346 | 42.31 | 2 | 148.7 | 0.5 | 77.5 | 3.5 |
| 1 1 −13 | 2.1279 | 42.45 | 2 | 148.4 | 0.4 | 48.2 | 1.3 |
| 0 2 −1 | 2.0308 | 44.58 | 2 | 216.1 | 0.8 | 78.9 | 3.3 |
| 2 0 −1 | 2.0306 | 44.59 | 2 | 218.6 | 0.9 | 85.3 | 3.9 |
| 2 0 −2 | 2.0273 | 44.66 | 2 | 191.3 | 0.7 | 50.7 | 1.4 |
| 0 2 −2 | 2.0263 | 44.69 | 2 | 185.9 | 0.6 | 69.4 | 2.5 |
| 2 0 −3 | 2.0185 | 44.87 | 2 | 161.2 | 0.5 | 45.4 | 1.1 |
| 0 2 −3 | 2.0164 | 44.92 | 2 | 152.9 | 0.4 | 52.1 | 1.4 |
| 0 0 23 | 1.6792 | 54.61 | 2 | 78.1 | 0.1 | 96.9 | 3.5 |
| 1 2 10 | 1.6083 | 57.23 | 2 | 3.0 | 0.0 | 98.0 | 3.4 |
| −1 2 11 | 1.6057 | 57.34 | 2 | 4.6 | 0.0 | 95.4 | 3.2 |
| 2 1 10 | 1.6049 | 57.36 | 2 | 0.4 | 0.0 | 94.8 | 3.1 |
| −2 1 12 | 1.5996 | 57.58 | 2 | 3.4 | 0.0 | 90.7 | 2.9 |
| 2 −1 11 | 1.5957 | 57.73 | 2 | 3.3 | 0.0 | 79.1 | 2.2 |
| 2 1 −13 | 1.5903 | 57.94 | 2 | 1.8 | 0.0 | 77.0 | 2.0 |
| 1 −2 12 | 1.5898 | 57.96 | 2 | 3.2 | 0.0 | 65.4 | 1.5 |
| 1 2 −13 | 1.5871 | 58.07 | 2 | 2.2 | 0.0 | 63.5 | 1.4 |
| 1 2 −14 | 1.5551 | 59.39 | 2 | 3.9 | 0.0 | 58.6 | 1.1 |
| 1 1 22 | 1.4586 | 63.76 | 2 | 24.3 | 0.0 | 102.3 | 3.1 |
| −1 1 23 | 1.4545 | 63.95 | 2 | 27.1 | 0.0 | 101.6 | 3.1 |
| 1 −1 23 | 1.4447 | 64.44 | 2 | 34.6 | 0.0 | 74.3 | 1.6 |
| 1 1 −24 | 1.4407 | 64.64 | 2 | 36.4 | 0.0 | 75.5 | 1.7 |
| 2 −2 0 | 1.4360 | 64.88 | 2 | 179.6 | 0.3 | 58.9 | 1.0 |
| 2 2 −3 | 1.4341 | 64.98 | 2 | 157.6 | 0.2 | 59.8 | 1.0 |

### Limits

Texture, absorption, anomalous scattering and diffuse scattering are left out. The peaks' angles have no error bar, since the learned potential's relaxed structure is too far from DFT's for their lines to be compared. No thermal factors or expansion could be calculated for S36, since too many of its interpolated phonons in the learned potential are imaginary. Ordinary hydrogen gives neutrons a large incoherent background, and the deuteride's strengths would differ.

Relaxed in the learned potential, S36 has the same structure as S41, with no atom over 0.02 Å from its counterpart. So the thermal motion and expansion here are that one structure's, and can't tell those polymorphs apart.

## Optical properties of SiMo3H22 in polymorph S36

It is one ordered structure, in space group P1.

#### Set-up

The cell has 52 atoms, and these vectors in Å, which fix the axes x, y and z and all fractional coordinates: a₁ = (4.0613, 0.0001, -0.0009); a₂ = (-0.0001, 4.0620, -0.0007); a₃ = (-1.8476, -1.4264, 38.6226). The ground state is that of r²SCAN+rVV10 in VASP, at 600 eV on an 8×8×1 mesh, with 136 valence electrons.

```
       N       E                     dE             d eps       ncg     rms          rms(c)
DAV:   1    -0.352962655152E+03   -0.35296E+03   -0.85807E+01 13312   0.440E+01    0.229E+01
DAV:   2    -0.409988807339E+03   -0.57026E+02   -0.29180E+02 14592   0.596E+01    0.402E+01
DAV:   3    -0.323940173977E+03    0.86049E+02   -0.11980E+02 13424   0.412E+01    0.978E+00
DAV:   4    -0.327086964139E+03   -0.31468E+01   -0.16959E+01 12392   0.126E+01    0.475E+00
DAV:   5    -0.327069321269E+03    0.17643E-01   -0.19252E+00 13312   0.641E+00    0.364E+00
DAV:   6    -0.326898703792E+03    0.17062E+00   -0.59561E-01 13488   0.455E+00    0.216E+00
DAV:   7    -0.326836193700E+03    0.62510E-01   -0.22844E-01 13104   0.236E+00    0.146E+00
DAV:   8    -0.326759007615E+03    0.77186E-01   -0.14061E-01 13120   0.254E+00    0.743E-01
DAV:   9    -0.326739860101E+03    0.19148E-01   -0.45692E-02 12344   0.108E+00    0.540E-01
DAV:  10    -0.326717086538E+03    0.22774E-01   -0.12475E-02 11976   0.530E-01    0.366E-01
DAV:  11    -0.326690520499E+03    0.26566E-01   -0.50756E-03 12248   0.519E-01    0.367E-01
DAV:  12    -0.326661363214E+03    0.29157E-01   -0.22848E-02 11848   0.724E-01    0.278E-01
DAV:  13    -0.326647917539E+03    0.13446E-01   -0.87663E-03 11792   0.437E-01    0.261E-01
DAV:  14    -0.326628207280E+03    0.19710E-01   -0.62920E-03 12048   0.600E-01    0.238E-01
DAV:  15    -0.326611019173E+03    0.17188E-01   -0.11858E-02 11816   0.660E-01    0.140E-01
DAV:  16    -0.326603293237E+03    0.77259E-02   -0.91994E-03 11376   0.340E-01    0.100E-01
DAV:  17    -0.326590991148E+03    0.12302E-01   -0.24251E-03 12176   0.343E-01    0.108E-01
DAV:  18    -0.326583635505E+03    0.73556E-02   -0.40508E-03 10144   0.297E-01    0.101E-01
DAV:  19    -0.326576373870E+03    0.72616E-02   -0.32260E-03 10984   0.315E-01    0.778E-02
DAV:  20    -0.326572829262E+03    0.35446E-02   -0.36425E-03 11056   0.312E-01    0.741E-02
DAV:  21    -0.326570306039E+03    0.25232E-02   -0.19952E-03 10472   0.268E-01    0.567E-02
DAV:  22    -0.326568104581E+03    0.22015E-02   -0.15670E-03  9824   0.239E-01    0.433E-02
DAV:  23    -0.326567577057E+03    0.52752E-03   -0.25787E-03  8616   0.164E-01    0.318E-02
DAV:  24    -0.326567529461E+03    0.47596E-04   -0.19206E-03  8136   0.102E-01    0.283E-02
DAV:  25    -0.326567569926E+03   -0.40464E-04   -0.65375E-04  7576   0.520E-02    0.310E-02
DAV:  26    -0.326567559589E+03    0.10337E-04   -0.22678E-05  7728   0.154E-02
   1 F= -.32656756E+03 E0= -.32655945E+03  d E =-.162116E-01
```

Its density was then held while many empty bands were found on other meshes. ε₂ is the sum of the squared dipoles of all the vertical transitions at each energy, broadened by Gaussians of 0.2 eV, and ε₁ follows from it by the Kramers–Kronig relation. This treats electrons and holes as independent, so it has no excitons, no local fields and no transitions that need a phonon. These are the optical run's main settings.

```
ENCUT = 600
NBANDS = 254
ISMEAR = 0
SIGMA = 0.2
METAGGA = R2SCAN
LUSE_VDW = True
BPARAM = 11.95
CPARAM = 0.0093
ICHARG = 11
LOPTICS = True
OMEGAMAX = 120
NEDOS = 12001
CSHIFT = 0.01
```

#### Convergence

Bands cross the Fermi level, so there is no gap, and the free electrons screen light with a plasma energy ωp, which their velocities at the Fermi level set. The run has no spin. Magnetic order or a larger cell, which it doesn't allow, could open a gap. A run is complete up to its top band's lowest level, measured from the Fermi level, and VASP rounds the number of bands up to suit its processors.

On the 8×8×2 mesh VASP gives this tensor of ωp², in eV²:

```
 plasma frequency squared (from intraband transitions)
       5.237       0.001      -0.001
       0.001       5.243      -0.001
      -0.001      -0.001       0.000
```

On the 9×9×2 mesh VASP gives this tensor of ωp², in eV²:

```
 plasma frequency squared (from intraband transitions)
       5.646      -0.000      -0.001
      -0.000       5.655      -0.001
      -0.001      -0.001       0.000
```

On the 10×10×2 mesh VASP gives this tensor of ωp², in eV²:

```
 plasma frequency squared (from intraband transitions)
       3.604       0.001      -0.001
       0.001       3.608      -0.001
      -0.001      -0.001       0.000
```

| Mesh | Distinct points | Bands | Complete to (eV) | ωp² along x (eV²) | Along y | Along z |
| --- | --- | --- | --- | --- | --- | --- |
| 8×8×2 | 68 | 256 | 23.17 | 5.24 | 5.24 | 0.00 |
| 9×9×2 | 82 | 256 | 23.14 | 5.65 | 5.66 | 0.00 |
| 10×10×2 | 104 | 256 | 23.15 | 3.60 | 3.61 | 0.00 |

A metal's sums are rough, so the meshes are averaged. The free electrons add −ωp² / (ω (ω + iγ)) to the tensor, with an assumed damping γ of 0.1 eV. VASP's mean ωp² is 3.221 eV², whose root is 1.79 eV. That is rough, and its filling is smeared by 0.2 eV. The calculation of the carriers, which interpolates the bands to a far denser mesh, gave principal plasma energies of under 0.01, 2.166 and 2.168 eV. Those are used from here on, along their own axes: under 0.01 eV along (0.00, 0.00, 1.00), 2.166 eV along (1.00, -0.01, 0.00) and 2.168 eV along (0.01, 1.00, 0.00).

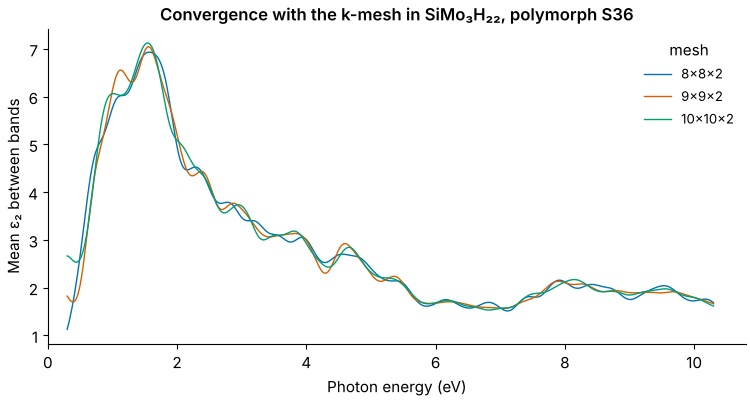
The mean ε₂ of transitions between bands on each k-mesh, as calculated, with no shift and no further smoothing.

#### The spectrum

 These are rows of VASP's imaginary part, every 0.1 eV and then every 0.5, on the 10×10×2 mesh, which has only the transitions between bands.

```
  frequency dependent IMAGINARY DIELECTRIC FUNCTION (independent particle, no local field effects) density-density
     E(ev)      X         Y         Z
    0.100000    2.081243    2.090953    0.110496
    0.200000    3.479781    3.492439    0.242409
    0.300000    3.801407    3.809093    0.389437
    0.400000    3.581728    3.580730    0.505155
    0.500000    3.621653    3.613959    0.562556
    0.600000    4.309099    4.302542    0.693333
    0.700000    5.546282    5.549840    1.220469
    0.800000    6.605500    6.616912    2.387547
    0.900000    6.780777    6.787557    4.071521
    1.000000    6.192934    6.190239    5.807538
    1.100000    5.552127    5.546455    7.000144
    1.200000    5.509398    5.506011    7.214629
    1.300000    6.261667    6.260182    6.525432
    1.400000    7.412324    7.415376    5.511210
    1.500000    8.291500    8.303769    4.673082
    1.600000    8.512000    8.526356    4.157328
    1.700000    7.988021    7.993135    3.976669
    1.800000    6.893104    6.890942    4.078235
    1.900000    5.809796    5.807347    4.432191
    2.000000    5.158951    5.156871    4.947411
    2.100000    4.739820    4.736588    5.334728
    2.200000    4.357020    4.353552    5.375104
    2.300000    4.176936    4.175285    5.115612
    2.400000    4.171006    4.171622    4.719451
    2.500000    4.059111    4.060275    4.242325
    2.600000    3.866949    3.866424    3.625483
    2.700000    3.889120    3.886550    2.957030
    2.800000    4.179469    4.176600    2.468542
    2.900000    4.470875    4.469295    2.213177
    3.000000    4.530902    4.530425    2.074731
    3.100000    4.281307    4.280281    2.015678
    3.200000    3.789581    3.787574    2.079473
    3.300000    3.421503    3.420323    2.203500
    3.400000    3.449119    3.449430    2.195693
    3.500000    3.623552    3.624092    2.036292
    3.600000    3.656419    3.656341    1.988104
    3.700000    3.627163    3.626532    2.151968
    3.800000    3.636549    3.636346    2.281995
    3.900000    3.564508    3.565354    2.229005
    4.000000    3.321392    3.321358    2.129436
    4.100000    3.020062    3.017090    2.112092
    4.200000    2.750070    2.745712    2.173010
    4.300000    2.525301    2.523019    2.284050
    4.400000    2.482414    2.484274    2.411810
    4.500000    2.700857    2.707011    2.484072
    4.600000    2.977069    2.985834    2.467707
    4.700000    3.015084    3.024325    2.446802
    4.800000    2.772970    2.782168    2.474985
    4.900000    2.487949    2.496914    2.447381
    5.000000    2.318151    2.325404    2.329054
    5.100000    2.213983    2.217883    2.278040
    5.200000    2.116644    2.116687    2.388766
    5.300000    2.024578    2.021757    2.550871
    5.400000    1.932787    1.929582    2.606221
    5.500000    1.817186    1.815140    2.531376
    5.600000    1.649051    1.645756    2.446562
    5.700000    1.462337    1.454760    2.413783
    5.800000    1.371540    1.360920    2.326697
    5.900000    1.433044    1.422616    2.132440
    6.000000    1.559448    1.551073    1.946005
    6.100000    1.641357    1.636715    1.870879
    6.200000    1.649105    1.648894    1.895337
    6.300000    1.589723    1.590760    1.937686
    6.400000    1.509534    1.506699    1.935995
    6.500000    1.465711    1.458890    1.918470
    6.600000    1.425934    1.422435    1.939872
    6.700000    1.345509    1.350111    1.992879
    6.800000    1.286420    1.292733    2.022297
    6.900000    1.327480    1.327450    1.972536
    7.000000    1.432665    1.428676    1.839418
    7.100000    1.509666    1.506913    1.712726
    7.200000    1.553028    1.547820    1.716089
    7.300000    1.614787    1.603087    1.871865
    7.400000    1.685908    1.675082    2.065474
    7.500000    1.737354    1.736010    2.139210
    7.600000    1.797279    1.805283    2.050831
    7.700000    1.886974    1.902824    1.940447
    7.800000    1.964855    1.984762    1.971693
    7.900000    2.008960    2.020523    2.125735
    8.000000    2.059067    2.051191    2.248803
    8.100000    2.137731    2.111587    2.244275
    8.200000    2.189722    2.155246    2.137119
    8.300000    2.136948    2.108831    2.035058
    8.400000    1.988332    1.982062    2.028834
    8.500000    1.838351    1.856584    2.103478
    8.600000    1.759729    1.789976    2.195309
    8.700000    1.737603    1.766704    2.269075
    8.800000    1.709480    1.731292    2.299651
    8.900000    1.650654    1.662218    2.301632
    9.000000    1.596482    1.598045    2.345510
    9.100000    1.567827    1.562743    2.476898
    9.200000    1.530517    1.520708    2.672928
    9.300000    1.471720    1.460957    2.863386
    9.400000    1.437483    1.430072    2.981819
    9.500000    1.457193    1.449339    3.007728
    9.600000    1.490702    1.474952    2.945133
    9.700000    1.491359    1.468637    2.804441
    9.800000    1.477975    1.457045    2.634940
    9.900000    1.481728    1.467504    2.505118
   10.000000    1.479746    1.472703    2.425844
   10.100000    1.442411    1.444585    2.350046
   10.200000    1.391613    1.400884    2.240519
   10.300000    1.373693    1.382363    2.089211
   10.500000    1.490946    1.486518    1.686467
   11.000000    2.585720    2.535737    2.226513
   11.500000    3.341429    3.199653    3.050993
   12.000000    2.413422    2.369968    2.380811
   12.500000    1.773430    1.757400    1.603617
   13.000000    1.236517    1.232878    1.081859
   13.500000    1.050836    1.061048    0.984314
   14.000000    0.999733    0.993913    0.847927
   14.500000    0.971525    0.957400    0.826974
   15.000000    0.905896    0.886083    0.864702
   15.500000    0.803836    0.852063    0.894661
   16.000000    0.838273    0.853296    0.910159
   16.500000    0.776383    0.738027    0.776309
   17.000000    0.718498    0.716608    0.727231
   17.500000    0.638843    0.656314    0.599828
   18.000000    0.564767    0.573837    0.535222
   18.500000    0.528612    0.521325    0.486069
   19.000000    0.470932    0.468559    0.510593
   19.500000    0.430780    0.436772    0.463222
   20.000000    0.401504    0.403892    0.426649
   20.500000    0.352002    0.354050    0.384334
   21.000000    0.318965    0.321279    0.347310
   21.500000    0.285390    0.289410    0.313981
   22.000000    0.259541    0.269874    0.313550
   22.500000    0.235769    0.241183    0.278526
   23.000000    0.229274    0.224799    0.274240
```

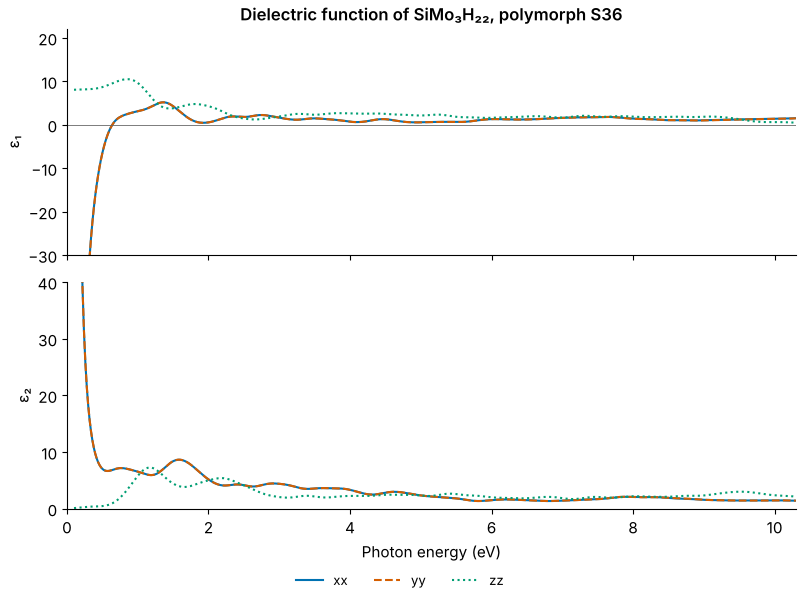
The real (top) and imaginary (bottom) diagonal parts of the dielectric tensor from independent transitions in r²SCAN+rVV10, with the free electrons' term. It is drawn from 0.1 eV, with the scales cut.

The table gives the tensor that results, in the axes above, each value as a mean over 0.02 eV. The complex index is n + ik = √ε, the absorption coefficient is α = 4πk/λ, and the reflectance face on is |(√ε − 1)/(√ε + 1)|². In the table n, k and α are those of the mean of the tensor's diagonal, and R is the mean over its three principal polarisations.

| Energy (eV) | ε₁ xx | ε₁ yy | ε₁ zz | ε₂ xx | ε₂ yy | ε₂ zz | n | k | α (1/µm) | R (%) |
| --- | --- | --- | --- | --- | --- | --- | --- | --- | --- | --- |
| 0.2 | -81.79 | -81.96 | 8.12 | 49.33 | 49.41 | 0.24 | 2.191 | 7.528 | 15.26 | 67.5 |
| 0.3 | -35.51 | -35.59 | 8.18 | 18.27 | 18.30 | 0.35 | 1.293 | 4.758 | 14.47 | 65.4 |
| 0.4 | -16.26 | -16.31 | 8.33 | 9.71 | 9.72 | 0.40 | 1.086 | 3.043 | 12.34 | 60.7 |
| 0.5 | -6.51 | -6.55 | 8.68 | 7.04 | 7.05 | 0.46 | 1.343 | 1.807 | 9.16 | 49.5 |
| 0.6 | -1.25 | -1.27 | 9.26 | 6.69 | 6.70 | 0.73 | 1.931 | 1.219 | 7.41 | 35.4 |
| 0.7 | 1.22 | 1.21 | 9.93 | 7.07 | 7.07 | 1.42 | 2.317 | 1.119 | 7.94 | 31.2 |
| 0.8 | 2.19 | 2.18 | 10.42 | 7.15 | 7.15 | 2.58 | 2.491 | 1.130 | 9.16 | 30.7 |
| 0.9 | 2.72 | 2.71 | 10.42 | 6.89 | 6.89 | 4.13 | 2.575 | 1.160 | 10.58 | 30.2 |
| 1.0 | 3.12 | 3.11 | 9.66 | 6.55 | 6.55 | 5.79 | 2.601 | 1.210 | 12.27 | 29.6 |
| 1.1 | 3.56 | 3.55 | 8.09 | 6.14 | 6.14 | 6.99 | 2.574 | 1.249 | 13.92 | 28.7 |
| 1.2 | 4.27 | 4.26 | 6.16 | 5.94 | 5.94 | 7.23 | 2.543 | 1.253 | 15.24 | 27.9 |
| 1.3 | 5.01 | 5.01 | 4.59 | 6.40 | 6.40 | 6.51 | 2.544 | 1.266 | 16.68 | 28.2 |
| 1.4 | 5.11 | 5.10 | 3.84 | 7.45 | 7.46 | 5.39 | 2.541 | 1.331 | 18.89 | 28.8 |
| 1.5 | 4.30 | 4.29 | 3.81 | 8.38 | 8.39 | 4.44 | 2.482 | 1.424 | 21.66 | 29.4 |
| 1.6 | 3.00 | 2.98 | 4.15 | 8.64 | 8.65 | 3.92 | 2.368 | 1.493 | 24.22 | 29.9 |
| 1.7 | 1.73 | 1.72 | 4.57 | 8.20 | 8.20 | 3.87 | 2.230 | 1.515 | 26.11 | 30.4 |
| 1.8 | 0.85 | 0.83 | 4.79 | 7.26 | 7.26 | 4.22 | 2.093 | 1.492 | 27.23 | 30.4 |
| 1.9 | 0.48 | 0.47 | 4.65 | 6.16 | 6.16 | 4.66 | 1.978 | 1.431 | 27.56 | 29.4 |
| 2.0 | 0.57 | 0.56 | 4.29 | 5.18 | 5.17 | 5.02 | 1.902 | 1.346 | 27.29 | 27.5 |
| 2.1 | 0.96 | 0.95 | 3.77 | 4.45 | 4.45 | 5.30 | 1.870 | 1.266 | 26.95 | 25.0 |
| 2.2 | 1.50 | 1.49 | 3.05 | 4.11 | 4.11 | 5.40 | 1.868 | 1.216 | 27.11 | 23.2 |
| 2.3 | 1.88 | 1.88 | 2.29 | 4.16 | 4.16 | 5.15 | 1.863 | 1.205 | 28.10 | 22.7 |
| 2.4 | 1.91 | 1.90 | 1.77 | 4.29 | 4.29 | 4.65 | 1.823 | 1.210 | 29.42 | 22.7 |
| 2.5 | 1.81 | 1.80 | 1.45 | 4.16 | 4.16 | 4.13 | 1.756 | 1.181 | 29.92 | 21.9 |
| 2.6 | 1.96 | 1.95 | 1.26 | 3.94 | 3.94 | 3.58 | 1.719 | 1.110 | 29.26 | 20.4 |
| 2.7 | 2.22 | 2.21 | 1.26 | 4.01 | 4.01 | 3.01 | 1.737 | 1.059 | 28.97 | 19.4 |
| 2.8 | 2.22 | 2.21 | 1.43 | 4.31 | 4.30 | 2.56 | 1.754 | 1.061 | 30.11 | 19.2 |
| 2.9 | 1.93 | 1.93 | 1.67 | 4.46 | 4.46 | 2.26 | 1.732 | 1.076 | 31.62 | 19.2 |
| 3.0 | 1.63 | 1.62 | 1.92 | 4.40 | 4.40 | 2.06 | 1.693 | 1.069 | 32.51 | 19.0 |
| 3.1 | 1.38 | 1.37 | 2.20 | 4.24 | 4.24 | 1.96 | 1.659 | 1.050 | 32.98 | 18.8 |
| 3.2 | 1.19 | 1.19 | 2.45 | 3.96 | 3.96 | 2.03 | 1.627 | 1.019 | 33.05 | 18.5 |
| 3.3 | 1.22 | 1.22 | 2.52 | 3.64 | 3.63 | 2.21 | 1.615 | 0.978 | 32.70 | 17.7 |
| 3.4 | 1.40 | 1.40 | 2.41 | 3.50 | 3.50 | 2.28 | 1.626 | 0.952 | 32.80 | 17.0 |
| 3.5 | 1.49 | 1.48 | 2.32 | 3.57 | 3.57 | 2.16 | 1.633 | 0.950 | 33.69 | 16.9 |
| 3.6 | 1.40 | 1.40 | 2.41 | 3.64 | 3.64 | 2.01 | 1.626 | 0.952 | 34.75 | 17.0 |
| 3.7 | 1.28 | 1.27 | 2.58 | 3.62 | 3.62 | 2.00 | 1.618 | 0.953 | 35.73 | 17.3 |
| 3.8 | 1.15 | 1.14 | 2.68 | 3.60 | 3.60 | 2.11 | 1.608 | 0.964 | 37.14 | 17.7 |
| 3.9 | 0.95 | 0.94 | 2.67 | 3.54 | 3.54 | 2.22 | 1.576 | 0.983 | 38.85 | 18.1 |
| 4.0 | 0.72 | 0.72 | 2.61 | 3.34 | 3.34 | 2.26 | 1.520 | 0.980 | 39.72 | 18.2 |
| 4.1 | 0.63 | 0.62 | 2.57 | 3.00 | 3.00 | 2.26 | 1.468 | 0.938 | 38.99 | 17.3 |
| 4.2 | 0.74 | 0.73 | 2.57 | 2.67 | 2.67 | 2.26 | 1.452 | 0.872 | 37.12 | 15.7 |
| 4.3 | 1.00 | 1.00 | 2.60 | 2.50 | 2.50 | 2.28 | 1.485 | 0.818 | 35.64 | 14.2 |
| 4.4 | 1.26 | 1.26 | 2.61 | 2.59 | 2.59 | 2.37 | 1.541 | 0.817 | 36.44 | 14.1 |
| 4.5 | 1.29 | 1.29 | 2.52 | 2.83 | 2.83 | 2.46 | 1.565 | 0.865 | 39.45 | 15.1 |
| 4.6 | 1.10 | 1.09 | 2.41 | 2.98 | 2.99 | 2.47 | 1.539 | 0.914 | 42.63 | 16.1 |
| 4.7 | 0.83 | 0.83 | 2.35 | 2.94 | 2.95 | 2.45 | 1.486 | 0.934 | 44.51 | 16.7 |
| 4.8 | 0.65 | 0.64 | 2.29 | 2.76 | 2.77 | 2.45 | 1.433 | 0.927 | 45.12 | 16.6 |
| 4.9 | 0.57 | 0.56 | 2.20 | 2.54 | 2.55 | 2.43 | 1.388 | 0.902 | 44.81 | 16.1 |
| 5.0 | 0.58 | 0.57 | 2.15 | 2.34 | 2.35 | 2.33 | 1.358 | 0.862 | 43.70 | 15.1 |
| 5.1 | 0.63 | 0.61 | 2.22 | 2.21 | 2.21 | 2.25 | 1.352 | 0.821 | 42.46 | 14.2 |
| 5.2 | 0.66 | 0.65 | 2.34 | 2.11 | 2.10 | 2.33 | 1.362 | 0.800 | 42.16 | 13.8 |
| 5.3 | 0.69 | 0.67 | 2.31 | 2.02 | 2.02 | 2.53 | 1.366 | 0.801 | 43.05 | 13.6 |
| 5.4 | 0.69 | 0.68 | 2.09 | 1.94 | 1.93 | 2.66 | 1.345 | 0.809 | 44.28 | 13.5 |
| 5.5 | 0.68 | 0.66 | 1.85 | 1.83 | 1.82 | 2.59 | 1.303 | 0.797 | 44.46 | 13.0 |
| 5.6 | 0.69 | 0.67 | 1.75 | 1.65 | 1.65 | 2.43 | 1.267 | 0.754 | 42.78 | 11.8 |
| 5.7 | 0.81 | 0.79 | 1.73 | 1.46 | 1.45 | 2.35 | 1.262 | 0.695 | 40.14 | 10.2 |
| 5.8 | 1.02 | 1.01 | 1.66 | 1.36 | 1.36 | 2.29 | 1.285 | 0.649 | 38.17 | 8.9 |
| 5.9 | 1.22 | 1.21 | 1.59 | 1.41 | 1.40 | 2.15 | 1.317 | 0.627 | 37.50 | 8.5 |
| 6.0 | 1.31 | 1.31 | 1.62 | 1.52 | 1.51 | 2.01 | 1.344 | 0.624 | 37.97 | 8.6 |
| 6.1 | 1.31 | 1.31 | 1.70 | 1.61 | 1.60 | 1.94 | 1.357 | 0.633 | 39.11 | 8.9 |
| 6.2 | 1.27 | 1.27 | 1.74 | 1.64 | 1.64 | 1.91 | 1.354 | 0.638 | 40.09 | 9.0 |
| 6.3 | 1.23 | 1.22 | 1.78 | 1.61 | 1.62 | 1.86 | 1.345 | 0.631 | 40.30 | 8.9 |
| 6.4 | 1.22 | 1.21 | 1.85 | 1.56 | 1.55 | 1.83 | 1.342 | 0.614 | 39.82 | 8.6 |
| 6.5 | 1.24 | 1.23 | 1.93 | 1.49 | 1.49 | 1.85 | 1.351 | 0.597 | 39.30 | 8.3 |
| 6.6 | 1.28 | 1.28 | 1.98 | 1.44 | 1.43 | 1.94 | 1.364 | 0.587 | 39.26 | 8.1 |
| 6.7 | 1.35 | 1.35 | 1.96 | 1.38 | 1.38 | 2.04 | 1.375 | 0.583 | 39.58 | 8.0 |
| 6.8 | 1.44 | 1.44 | 1.84 | 1.36 | 1.36 | 2.09 | 1.383 | 0.580 | 39.99 | 8.0 |
| 6.9 | 1.54 | 1.53 | 1.71 | 1.38 | 1.38 | 2.03 | 1.387 | 0.576 | 40.27 | 8.0 |
| 7.0 | 1.61 | 1.59 | 1.67 | 1.42 | 1.43 | 1.87 | 1.394 | 0.564 | 40.03 | 7.8 |
| 7.1 | 1.66 | 1.64 | 1.78 | 1.47 | 1.47 | 1.73 | 1.414 | 0.550 | 39.55 | 7.7 |
| 7.2 | 1.71 | 1.70 | 1.98 | 1.53 | 1.52 | 1.73 | 1.448 | 0.550 | 40.17 | 8.0 |
| 7.3 | 1.73 | 1.72 | 2.09 | 1.60 | 1.59 | 1.89 | 1.475 | 0.574 | 42.44 | 8.6 |
| 7.4 | 1.73 | 1.73 | 2.03 | 1.65 | 1.64 | 2.05 | 1.481 | 0.601 | 45.09 | 9.1 |
| 7.5 | 1.76 | 1.76 | 1.89 | 1.69 | 1.69 | 2.08 | 1.478 | 0.616 | 46.80 | 9.3 |
| 7.6 | 1.81 | 1.81 | 1.84 | 1.78 | 1.79 | 2.00 | 1.486 | 0.624 | 48.05 | 9.5 |
| 7.7 | 1.80 | 1.79 | 1.91 | 1.93 | 1.94 | 1.95 | 1.500 | 0.646 | 50.40 | 10.0 |
| 7.8 | 1.69 | 1.68 | 1.99 | 2.06 | 2.07 | 2.01 | 1.501 | 0.682 | 53.93 | 10.7 |
| 7.9 | 1.55 | 1.52 | 1.98 | 2.10 | 2.11 | 2.13 | 1.480 | 0.714 | 57.20 | 11.2 |
| 8.0 | 1.43 | 1.40 | 1.89 | 2.08 | 2.07 | 2.19 | 1.451 | 0.729 | 59.10 | 11.3 |
| 8.1 | 1.38 | 1.35 | 1.80 | 2.05 | 2.03 | 2.19 | 1.429 | 0.731 | 59.98 | 11.2 |
| 8.2 | 1.32 | 1.31 | 1.76 | 2.06 | 2.02 | 2.14 | 1.415 | 0.733 | 60.92 | 11.2 |
| 8.3 | 1.22 | 1.24 | 1.77 | 2.06 | 2.03 | 2.11 | 1.398 | 0.738 | 62.10 | 11.3 |
| 8.4 | 1.12 | 1.14 | 1.80 | 2.00 | 1.99 | 2.10 | 1.377 | 0.737 | 62.72 | 11.3 |
| 8.5 | 1.07 | 1.08 | 1.84 | 1.90 | 1.92 | 2.12 | 1.363 | 0.726 | 62.52 | 11.0 |
| 8.6 | 1.06 | 1.06 | 1.87 | 1.82 | 1.85 | 2.18 | 1.360 | 0.718 | 62.55 | 10.9 |
| 8.7 | 1.06 | 1.04 | 1.85 | 1.78 | 1.81 | 2.26 | 1.355 | 0.720 | 63.47 | 10.9 |
| 8.8 | 1.03 | 1.01 | 1.80 | 1.74 | 1.75 | 2.29 | 1.340 | 0.719 | 64.11 | 10.8 |
| 8.9 | 1.02 | 0.99 | 1.81 | 1.65 | 1.67 | 2.28 | 1.328 | 0.703 | 63.44 | 10.4 |
| 9.0 | 1.05 | 1.01 | 1.87 | 1.57 | 1.58 | 2.34 | 1.335 | 0.687 | 62.62 | 10.0 |
| 9.1 | 1.10 | 1.06 | 1.90 | 1.53 | 1.53 | 2.49 | 1.350 | 0.686 | 63.23 | 10.0 |
| 9.2 | 1.13 | 1.10 | 1.84 | 1.51 | 1.50 | 2.66 | 1.358 | 0.697 | 65.01 | 10.1 |
| 9.3 | 1.16 | 1.13 | 1.72 | 1.49 | 1.47 | 2.82 | 1.356 | 0.710 | 66.95 | 10.3 |
| 9.4 | 1.20 | 1.18 | 1.53 | 1.46 | 1.45 | 2.94 | 1.350 | 0.722 | 68.74 | 10.4 |
| 9.5 | 1.25 | 1.23 | 1.30 | 1.45 | 1.44 | 3.01 | 1.341 | 0.734 | 70.65 | 10.6 |
| 9.6 | 1.28 | 1.26 | 1.04 | 1.47 | 1.45 | 2.98 | 1.322 | 0.744 | 72.39 | 10.9 |
| 9.7 | 1.30 | 1.28 | 0.81 | 1.47 | 1.45 | 2.86 | 1.297 | 0.742 | 72.99 | 10.9 |
| 9.8 | 1.33 | 1.31 | 0.67 | 1.46 | 1.44 | 2.67 | 1.278 | 0.726 | 72.14 | 10.8 |
| 9.9 | 1.37 | 1.36 | 0.63 | 1.46 | 1.45 | 2.49 | 1.273 | 0.708 | 71.00 | 10.5 |
| 10.0 | 1.39 | 1.39 | 0.64 | 1.48 | 1.47 | 2.37 | 1.274 | 0.695 | 70.49 | 10.3 |
| 10.1 | 1.41 | 1.41 | 0.63 | 1.47 | 1.47 | 2.31 | 1.273 | 0.687 | 70.37 | 10.2 |
| 10.2 | 1.45 | 1.43 | 0.57 | 1.44 | 1.46 | 2.25 | 1.269 | 0.676 | 69.90 | 10.1 |
| 10.5 | 1.79 | 1.75 | 0.58 | 1.48 | 1.47 | 1.68 | 1.311 | 0.589 | 62.70 | 9.0 |
| 11.0 | 2.14 | 2.05 | 1.65 | 2.61 | 2.56 | 2.22 | 1.595 | 0.773 | 86.19 | 13.0 |
| 11.5 | 0.64 | 0.64 | 0.50 | 3.32 | 3.19 | 3.06 | 1.385 | 1.151 | 134.18 | 21.0 |
| 12.0 | -0.26 | -0.17 | -0.45 | 2.41 | 2.38 | 2.38 | 1.028 | 1.162 | 141.36 | 24.8 |
| 12.5 | -0.32 | -0.30 | -0.48 | 1.78 | 1.77 | 1.60 | 0.834 | 1.030 | 130.54 | 24.7 |
| 13.0 | -0.26 | -0.21 | -0.24 | 1.24 | 1.23 | 1.08 | 0.697 | 0.849 | 111.92 | 22.6 |
| 13.5 | 0.02 | 0.04 | 0.02 | 1.05 | 1.07 | 0.99 | 0.730 | 0.710 | 97.18 | 16.5 |
| 14.0 | 0.19 | 0.22 | 0.15 | 1.00 | 0.99 | 0.84 | 0.757 | 0.622 | 88.23 | 12.9 |
| 14.5 | 0.20 | 0.22 | 0.33 | 0.96 | 0.96 | 0.83 | 0.775 | 0.591 | 86.89 | 11.4 |
| 15.0 | 0.23 | 0.27 | 0.33 | 0.91 | 0.88 | 0.87 | 0.777 | 0.571 | 86.74 | 10.8 |
| 15.5 | 0.27 | 0.30 | 0.37 | 0.82 | 0.88 | 0.89 | 0.784 | 0.551 | 86.52 | 10.1 |
| 16.0 | 0.29 | 0.26 | 0.32 | 0.82 | 0.83 | 0.91 | 0.771 | 0.551 | 89.43 | 10.4 |
| 16.5 | 0.29 | 0.30 | 0.25 | 0.78 | 0.75 | 0.78 | 0.741 | 0.520 | 86.93 | 10.2 |
| 17.0 | 0.26 | 0.29 | 0.24 | 0.72 | 0.72 | 0.72 | 0.717 | 0.500 | 86.22 | 10.3 |
| 17.5 | 0.25 | 0.26 | 0.25 | 0.64 | 0.66 | 0.61 | 0.685 | 0.466 | 82.63 | 10.4 |
| 18.0 | 0.29 | 0.28 | 0.30 | 0.56 | 0.57 | 0.53 | 0.677 | 0.410 | 74.73 | 9.1 |
| 18.5 | 0.31 | 0.30 | 0.36 | 0.53 | 0.52 | 0.49 | 0.682 | 0.377 | 70.78 | 8.2 |
| 19.0 | 0.33 | 0.34 | 0.41 | 0.46 | 0.46 | 0.51 | 0.692 | 0.344 | 66.24 | 7.2 |
| 19.5 | 0.36 | 0.36 | 0.37 | 0.44 | 0.44 | 0.47 | 0.688 | 0.327 | 64.68 | 6.9 |
| 20.0 | 0.37 | 0.37 | 0.38 | 0.40 | 0.40 | 0.43 | 0.681 | 0.301 | 60.91 | 6.6 |
| 20.5 | 0.38 | 0.38 | 0.40 | 0.36 | 0.35 | 0.38 | 0.679 | 0.267 | 55.51 | 6.0 |
| 21.0 | 0.41 | 0.41 | 0.42 | 0.32 | 0.32 | 0.35 | 0.687 | 0.240 | 50.99 | 5.4 |
| 21.5 | 0.44 | 0.44 | 0.46 | 0.29 | 0.29 | 0.32 | 0.701 | 0.212 | 46.29 | 4.6 |
| 22.0 | 0.46 | 0.47 | 0.47 | 0.26 | 0.27 | 0.31 | 0.709 | 0.198 | 44.12 | 4.2 |
| 22.5 | 0.48 | 0.48 | 0.48 | 0.24 | 0.24 | 0.28 | 0.716 | 0.176 | 40.21 | 3.8 |
| 23.0 | 0.50 | 0.50 | 0.48 | 0.22 | 0.22 | 0.27 | 0.723 | 0.166 | 38.64 | 3.5 |

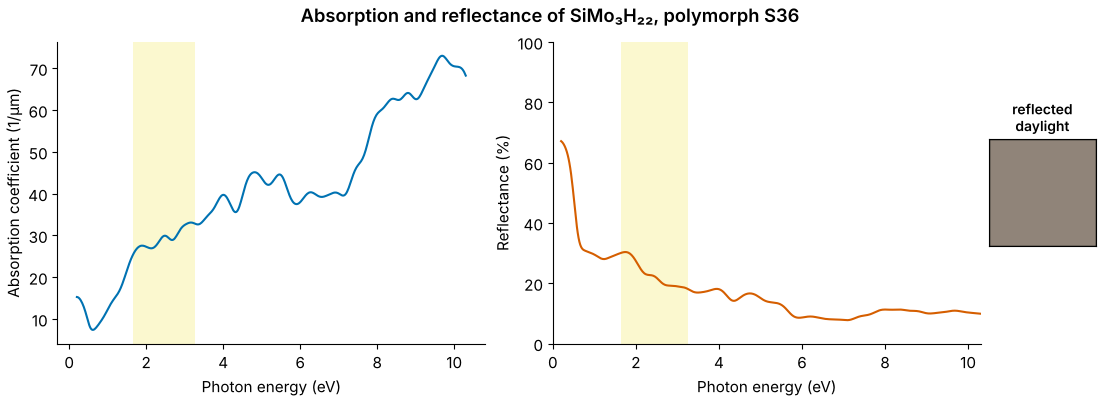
The absorption coefficient of the mean permittivity (left), and the reflectance face on as a mean over polarisations, smoothed by 0.05 eV (middle). Yellow marks the visible range. The square is the colour of reflected daylight.

Reflected daylight has the CIELAB coordinates L* 56, a* 3, b* 7, which is grey.

These are the most prominent peaks of the mean ε₂ between bands below 10 eV, after smoothing by 0.1 eV.

| Energy (eV) | ε₂ |
| --- | --- |
| 1.56 | 6.88 |
| 8.00 | 2.10 |

#### Energy loss and films

A fast electron loses energy in proportion to −Im(1/ε), which peaks at a plasmon, where ε₁ passes through zero. A peak at which ε₁ stays far from zero comes from transitions between bands, and the main plasmon can lie above the range shown. Local fields, which are left out, move such peaks.

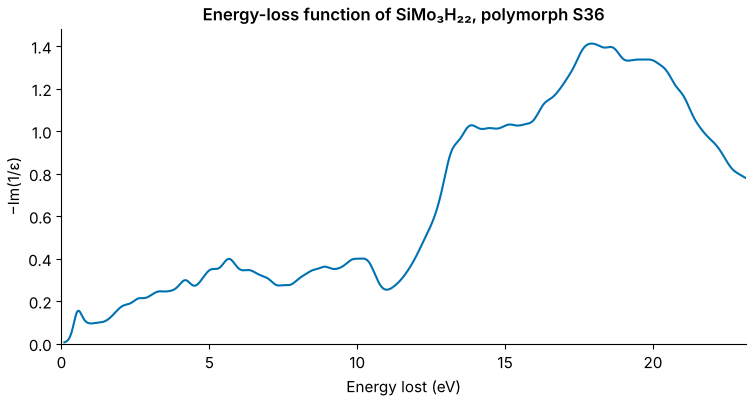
The loss function of the mean permittivity, as fast electrons would see it at small angles, smoothed by 0.1 eV.

| Peak (eV) | −Im(1/ε) | ε₁ there | ε₂ there |
| --- | --- | --- | --- |
| 10.16 | 0.40 | 1.15 | 1.73 |
| 17.92 | 1.41 | 0.28 | 0.56 |

A free-standing film of thickness d passes the share |(1 − r²) e^(iδ) / (1 − r² e^(2iδ))|² of the light, with r = (√ε − 1)/(√ε + 1) and δ = 2π √ε d/λ. The table gives it in %, for the mean permittivity.

| Wavelength (nm) | 5 nm | 20 nm | 50 nm |
| --- | --- | --- | --- |
| 193 | 77.8 | 42.6 | 14.2 |
| 248 | 75.8 | 38.9 | 11.9 |
| 355 | 77.3 | 41.8 | 16.8 |
| 405 | 77.3 | 41.8 | 16.8 |
| 486 | 78.5 | 43.7 | 18.6 |
| 589 | 78.9 | 44.3 | 19.4 |
| 656 | 77.3 | 41.8 | 17.6 |
| 1064 | 83.3 | 51.7 | 26.2 |
| 1550 | 89.4 | 65.4 | 39.3 |
| 2500 | 94.1 | 79.0 | 57.2 |

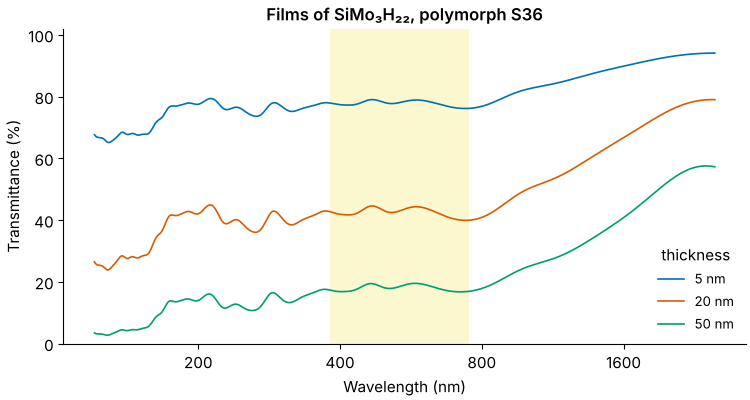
The transmittance of free-standing films of fine grains. Yellow marks the visible range.

#### Error bars

Each value was found again on each mesh alone. Its error bar is their standard deviation. The meshes are close to each other, and all have the same count along a₃, so that covers only part of the sampling's error, and not the smearing, the functional or the assumed damping. Every mesh has the carriers' plasma energies, whose own error is left out.

|  | Value | 8×8×2 | 9×9×2 | 10×10×2 | ± |
| --- | --- | --- | --- | --- | --- |
| Plasma edge along x, where ε₁ first rises through zero (eV) | 0.64 | 0.64 | 0.63 | 0.64 | 0.01 |
| Plasma edge along y, where ε₁ first rises through zero (eV) | 0.64 | 0.65 | 0.63 | 0.64 | 0.01 |
| Reflectance at 193 nm (%) | 8.5 | 8.3 | 8.7 | 8.5 | 0.2 |
| Reflectance at 450 nm (%) | 19.2 | 19.7 | 19.2 | 18.8 | 0.5 |
| Reflectance at 589 nm (%) | 24.9 | 24.0 | 25.1 | 25.5 | 0.8 |
| Reflectance at 1550 nm (%) | 30.7 | 30.9 | 30.1 | 31.1 | 0.5 |

#### Limits

n, k, α, the loss function and the films use the plain mean of ε, which is rough wherever ε₁ has unlike signs along the axes.



Further known sources of error: the limited number of empty bands.

## Fermi surface and conduction of SiMo3H22 (S36)

The bands are VASP's, in r²SCAN, with a Hubbard U where the polymorph has one.

The values are those of state S36, which stands for the polymorph.

The cell, in Å, is the one relaxed in r²SCAN+rVV10, with 52 atoms. Tensors are in its Cartesian frame.

```
    4.0613     0.0001    -0.0009
   -0.0001     4.0620    -0.0007
   -1.8476    -1.4264    38.6226
```

The density was found in r²SCAN without spin polarisation or U, in VASP, with plane waves to 500 eV on an 8×8×2 mesh. The levels were then calculated on a 16×16×4 mesh, at 516 distinct points, and BoltzTraP2's Fourier series carried them to a 125×125×15 one. All that took 11304 s on 16 CPUs (Intel Xeon @ 2.80GHz). These are the levels of the 8 bands that come nearest to the Fermi level, in eV from VASP's value of it, at the 120 points where one is nearest.

| k | Band 64 | Band 65 | Band 66 | Band 67 | Band 68 | Band 69 | Band 70 | Band 71 |
| --- | --- | --- | --- | --- | --- | --- | --- | --- |
| (0.375, 0, 0) | −0.888 | −0.886 | −0.751 | −0.603 | −0.028 | 0.000 | 0.790 | 0.853 |
| (0.25, 0.188, 0) | −1.104 | −0.767 | −0.410 | −0.249 | 0.000 | 0.005 | 1.121 | 1.298 |
| (−0.25, 0.188, 0) | −1.104 | −0.767 | −0.410 | −0.249 | 0.000 | 0.005 | 1.121 | 1.298 |
| (0.188, 0.25, 0) | −1.104 | −0.766 | −0.410 | −0.248 | 0.000 | 0.005 | 1.121 | 1.298 |
| (−0.188, 0.25, 0) | −1.104 | −0.766 | −0.410 | −0.248 | 0.000 | 0.005 | 1.121 | 1.298 |
| (0.375, 0, 0.25) | −0.888 | −0.886 | −0.751 | −0.603 | −0.028 | 0.000 | 0.790 | 0.853 |
| (−0.375, 0, 0.25) | −0.888 | −0.886 | −0.751 | −0.603 | −0.028 | 0.000 | 0.790 | 0.853 |
| (0.25, 0.188, 0.25) | −1.104 | −0.767 | −0.410 | −0.249 | 0.000 | 0.005 | 1.121 | 1.298 |
| (−0.25, 0.188, 0.25) | −1.104 | −0.767 | −0.410 | −0.249 | 0.000 | 0.005 | 1.121 | 1.298 |
| (0.188, 0.25, 0.25) | −1.104 | −0.766 | −0.410 | −0.248 | 0.000 | 0.005 | 1.121 | 1.298 |
| (−0.188, 0.25, 0.25) | −1.104 | −0.766 | −0.410 | −0.248 | 0.000 | 0.005 | 1.121 | 1.298 |
| (0.188, −0.25, 0.25) | −1.104 | −0.766 | −0.410 | −0.248 | 0.000 | 0.005 | 1.121 | 1.298 |
| (−0.188, −0.25, 0.25) | −1.104 | −0.766 | −0.410 | −0.248 | 0.000 | 0.005 | 1.121 | 1.298 |
| (0.25, −0.188, 0.25) | −1.104 | −0.767 | −0.410 | −0.249 | 0.000 | 0.005 | 1.121 | 1.298 |
| (−0.25, −0.188, 0.25) | −1.104 | −0.767 | −0.410 | −0.249 | 0.000 | 0.005 | 1.121 | 1.298 |
| (0.375, 0, 0.5) | −0.888 | −0.886 | −0.751 | −0.603 | −0.028 | 0.000 | 0.790 | 0.853 |
| (0.25, 0.188, 0.5) | −1.104 | −0.767 | −0.410 | −0.249 | 0.000 | 0.005 | 1.121 | 1.298 |
| (−0.25, 0.188, 0.5) | −1.104 | −0.767 | −0.410 | −0.249 | 0.000 | 0.005 | 1.121 | 1.298 |
| (0.188, 0.25, 0.5) | −1.104 | −0.766 | −0.410 | −0.248 | 0.000 | 0.005 | 1.121 | 1.298 |
| (−0.188, 0.25, 0.5) | −1.104 | −0.766 | −0.410 | −0.248 | 0.000 | 0.005 | 1.121 | 1.298 |
| (0, 0.375, 0) | −0.890 | −0.884 | −0.750 | −0.602 | −0.030 | −0.002 | 0.790 | 0.853 |
| (0, 0.375, 0.25) | −0.890 | −0.884 | −0.750 | −0.602 | −0.030 | −0.002 | 0.790 | 0.853 |
| (0, −0.375, 0.25) | −0.890 | −0.884 | −0.750 | −0.602 | −0.030 | −0.002 | 0.790 | 0.853 |
| (0, 0.375, 0.5) | −0.890 | −0.884 | −0.750 | −0.602 | −0.030 | −0.002 | 0.790 | 0.853 |
| (0.125, 0.312, 0) | −1.028 | −0.788 | −0.663 | −0.468 | 0.021 | 0.050 | 0.997 | 1.002 |
| (−0.125, 0.312, 0) | −1.028 | −0.788 | −0.663 | −0.468 | 0.021 | 0.050 | 0.998 | 1.001 |
| (0.125, 0.312, 0.25) | −1.028 | −0.788 | −0.663 | −0.468 | 0.021 | 0.050 | 0.997 | 1.002 |
| (−0.125, 0.312, 0.25) | −1.028 | −0.788 | −0.663 | −0.468 | 0.021 | 0.050 | 0.998 | 1.001 |
| (0.125, −0.312, 0.25) | −1.028 | −0.788 | −0.663 | −0.468 | 0.021 | 0.050 | 0.998 | 1.001 |
| (−0.125, −0.312, 0.25) | −1.028 | −0.788 | −0.663 | −0.468 | 0.021 | 0.050 | 0.997 | 1.002 |
| (0.125, 0.312, 0.5) | −1.028 | −0.788 | −0.663 | −0.468 | 0.021 | 0.050 | 0.997 | 1.002 |
| (−0.125, 0.312, 0.5) | −1.028 | −0.788 | −0.663 | −0.468 | 0.021 | 0.050 | 0.998 | 1.001 |
| (0.312, 0.125, 0) | −1.029 | −0.788 | −0.662 | −0.469 | 0.022 | 0.051 | 0.998 | 1.002 |
| (−0.312, 0.125, 0) | −1.029 | −0.789 | −0.662 | −0.469 | 0.022 | 0.051 | 0.999 | 1.001 |
| (0.312, 0.125, 0.25) | −1.029 | −0.788 | −0.662 | −0.469 | 0.022 | 0.051 | 0.998 | 1.002 |
| (−0.312, 0.125, 0.25) | −1.029 | −0.789 | −0.662 | −0.469 | 0.022 | 0.051 | 0.999 | 1.001 |
| (0.312, −0.125, 0.25) | −1.029 | −0.789 | −0.662 | −0.469 | 0.022 | 0.051 | 0.999 | 1.001 |
| (−0.312, −0.125, 0.25) | −1.029 | −0.788 | −0.662 | −0.469 | 0.022 | 0.051 | 0.998 | 1.002 |
| (0.312, 0.125, 0.5) | −1.029 | −0.789 | −0.662 | −0.469 | 0.022 | 0.051 | 0.998 | 1.002 |
| (−0.312, 0.125, 0.5) | −1.029 | −0.789 | −0.662 | −0.469 | 0.022 | 0.051 | 0.999 | 1.001 |
| (0.125, 0.062, 0) | −0.639 | −0.316 | 0.024 | 0.843 | 0.885 | 1.045 | 1.353 | 1.855 |
| (−0.125, 0.062, 0) | −0.639 | −0.316 | 0.024 | 0.843 | 0.885 | 1.045 | 1.353 | 1.855 |
| (0.062, 0.125, 0) | −0.638 | −0.317 | 0.024 | 0.843 | 0.886 | 1.043 | 1.352 | 1.856 |
| (−0.062, 0.125, 0) | −0.638 | −0.316 | 0.024 | 0.843 | 0.886 | 1.043 | 1.352 | 1.856 |
| (0.125, 0.062, 0.25) | −0.639 | −0.316 | 0.024 | 0.843 | 0.885 | 1.045 | 1.353 | 1.855 |
| (−0.125, 0.062, 0.25) | −0.639 | −0.316 | 0.024 | 0.843 | 0.885 | 1.045 | 1.353 | 1.855 |
| (0.062, 0.125, 0.25) | −0.638 | −0.317 | 0.024 | 0.843 | 0.886 | 1.043 | 1.352 | 1.856 |
| (−0.062, 0.125, 0.25) | −0.638 | −0.316 | 0.024 | 0.843 | 0.886 | 1.043 | 1.352 | 1.856 |
| (0.062, −0.125, 0.25) | −0.638 | −0.316 | 0.024 | 0.843 | 0.886 | 1.043 | 1.352 | 1.856 |
| (−0.062, −0.125, 0.25) | −0.638 | −0.317 | 0.024 | 0.843 | 0.886 | 1.043 | 1.352 | 1.856 |
| (0.125, −0.062, 0.25) | −0.639 | −0.316 | 0.024 | 0.843 | 0.885 | 1.045 | 1.353 | 1.855 |
| (−0.125, −0.062, 0.25) | −0.639 | −0.316 | 0.024 | 0.843 | 0.885 | 1.045 | 1.353 | 1.855 |
| (0.125, 0.062, 0.5) | −0.639 | −0.316 | 0.024 | 0.843 | 0.885 | 1.045 | 1.353 | 1.855 |
| (−0.125, 0.062, 0.5) | −0.639 | −0.316 | 0.024 | 0.843 | 0.885 | 1.045 | 1.353 | 1.855 |
| (0.062, 0.125, 0.5) | −0.638 | −0.317 | 0.024 | 0.843 | 0.886 | 1.043 | 1.352 | 1.856 |
| (−0.062, 0.125, 0.5) | −0.638 | −0.316 | 0.024 | 0.843 | 0.886 | 1.043 | 1.352 | 1.856 |
| (0.062, 0, 0) | −0.671 | −0.034 | 0.269 | 1.133 | 1.154 | 1.162 | 1.217 | 1.772 |
| (0, 0.062, 0) | −0.669 | −0.034 | 0.269 | 1.133 | 1.153 | 1.164 | 1.215 | 1.772 |
| (0.062, 0, 0.25) | −0.671 | −0.034 | 0.269 | 1.133 | 1.154 | 1.162 | 1.217 | 1.772 |
| (−0.062, 0, 0.25) | −0.671 | −0.034 | 0.269 | 1.133 | 1.154 | 1.162 | 1.217 | 1.772 |
| (0, 0.062, 0.25) | −0.669 | −0.034 | 0.269 | 1.133 | 1.153 | 1.164 | 1.215 | 1.772 |
| (0, −0.062, 0.25) | −0.669 | −0.034 | 0.269 | 1.133 | 1.153 | 1.164 | 1.215 | 1.772 |
| (0.062, 0, 0.5) | −0.671 | −0.034 | 0.269 | 1.133 | 1.154 | 1.162 | 1.217 | 1.772 |
| (0, 0.062, 0.5) | −0.669 | −0.034 | 0.269 | 1.133 | 1.153 | 1.164 | 1.215 | 1.772 |
| (0, 0, 0) | −0.669 | 0.036 | 0.363 | 1.145 | 1.146 | 1.244 | 1.247 | 1.734 |
| (0, 0, 0.25) | −0.669 | 0.036 | 0.363 | 1.145 | 1.146 | 1.244 | 1.247 | 1.734 |
| (0, 0, 0.5) | −0.669 | 0.036 | 0.363 | 1.145 | 1.146 | 1.244 | 1.247 | 1.734 |
| (−0.25, 0.062, 0) | −1.134 | −0.549 | −0.452 | 0.042 | 0.462 | 0.589 | 1.079 | 1.394 |
| (−0.25, 0.062, 0.25) | −1.134 | −0.549 | −0.452 | 0.042 | 0.462 | 0.589 | 1.079 | 1.394 |
| (0.25, −0.062, 0.25) | −1.134 | −0.549 | −0.452 | 0.042 | 0.462 | 0.589 | 1.079 | 1.394 |
| (−0.25, 0.062, 0.5) | −1.134 | −0.549 | −0.452 | 0.042 | 0.462 | 0.589 | 1.079 | 1.394 |
| (0.25, 0.062, 0) | −1.135 | −0.549 | −0.452 | 0.043 | 0.462 | 0.589 | 1.079 | 1.394 |
| (0.25, 0.062, 0.25) | −1.135 | −0.549 | −0.452 | 0.043 | 0.462 | 0.589 | 1.079 | 1.394 |
| (−0.25, −0.062, 0.25) | −1.135 | −0.549 | −0.452 | 0.043 | 0.462 | 0.589 | 1.079 | 1.394 |
| (0.25, 0.062, 0.5) | −1.135 | −0.549 | −0.452 | 0.043 | 0.462 | 0.589 | 1.079 | 1.394 |
| (0.062, 0.25, 0) | −1.135 | −0.548 | −0.454 | 0.044 | 0.460 | 0.587 | 1.079 | 1.393 |
| (−0.062, 0.25, 0) | −1.135 | −0.548 | −0.453 | 0.044 | 0.461 | 0.587 | 1.079 | 1.393 |
| (0.062, 0.25, 0.25) | −1.135 | −0.548 | −0.454 | 0.044 | 0.460 | 0.587 | 1.079 | 1.393 |
| (−0.062, 0.25, 0.25) | −1.135 | −0.548 | −0.453 | 0.044 | 0.461 | 0.587 | 1.079 | 1.393 |
| (0.062, −0.25, 0.25) | −1.135 | −0.548 | −0.453 | 0.044 | 0.461 | 0.587 | 1.079 | 1.393 |
| (−0.062, −0.25, 0.25) | −1.136 | −0.548 | −0.454 | 0.044 | 0.460 | 0.587 | 1.079 | 1.393 |
| (0.062, 0.25, 0.5) | −1.135 | −0.548 | −0.454 | 0.044 | 0.461 | 0.587 | 1.079 | 1.393 |
| (−0.062, 0.25, 0.5) | −1.135 | −0.548 | −0.453 | 0.044 | 0.461 | 0.587 | 1.079 | 1.393 |
| (0.375, 0.062, 0) | −0.910 | −0.889 | −0.868 | −0.604 | −0.070 | −0.051 | 0.751 | 0.830 |
| (−0.375, 0.062, 0) | −0.910 | −0.889 | −0.867 | −0.604 | −0.070 | −0.051 | 0.751 | 0.830 |
| (0.375, 0.062, 0.25) | −0.910 | −0.889 | −0.868 | −0.604 | −0.070 | −0.051 | 0.751 | 0.830 |
| (−0.375, 0.062, 0.25) | −0.910 | −0.889 | −0.867 | −0.604 | −0.070 | −0.051 | 0.751 | 0.830 |
| (0.375, −0.062, 0.25) | −0.910 | −0.889 | −0.867 | −0.604 | −0.070 | −0.051 | 0.751 | 0.830 |
| (−0.375, −0.062, 0.25) | −0.910 | −0.889 | −0.868 | −0.604 | −0.070 | −0.051 | 0.751 | 0.830 |
| (0.375, 0.062, 0.5) | −0.910 | −0.889 | −0.868 | −0.604 | −0.070 | −0.051 | 0.751 | 0.830 |
| (−0.375, 0.062, 0.5) | −0.910 | −0.889 | −0.868 | −0.604 | −0.070 | −0.051 | 0.751 | 0.830 |
| (0.062, 0.375, 0) | −0.909 | −0.890 | −0.866 | −0.604 | −0.071 | −0.052 | 0.751 | 0.830 |
| (−0.062, 0.375, 0) | −0.909 | −0.890 | −0.866 | −0.604 | −0.071 | −0.052 | 0.751 | 0.830 |
| (−0.062, 0.375, 0.25) | −0.909 | −0.890 | −0.866 | −0.604 | −0.071 | −0.052 | 0.751 | 0.830 |
| (0.062, −0.375, 0.25) | −0.909 | −0.890 | −0.866 | −0.604 | −0.071 | −0.052 | 0.751 | 0.830 |
| (−0.062, 0.375, 0.5) | −0.909 | −0.890 | −0.866 | −0.604 | −0.071 | −0.052 | 0.751 | 0.830 |
| (0.062, 0.375, 0.25) | −0.909 | −0.890 | −0.866 | −0.604 | −0.071 | −0.053 | 0.751 | 0.830 |
| (−0.062, −0.375, 0.25) | −0.909 | −0.890 | −0.866 | −0.604 | −0.071 | −0.053 | 0.751 | 0.830 |
| (0.062, 0.375, 0.5) | −0.909 | −0.890 | −0.866 | −0.604 | −0.071 | −0.053 | 0.751 | 0.830 |
| (0.125, 0, 0) | −0.678 | −0.241 | 0.059 | 0.921 | 1.079 | 1.096 | 1.128 | 1.900 |
| (0, 0.125, 0) | −0.676 | −0.241 | 0.059 | 0.923 | 1.077 | 1.095 | 1.126 | 1.901 |
| (0.125, 0, 0.25) | −0.678 | −0.241 | 0.059 | 0.921 | 1.079 | 1.096 | 1.128 | 1.900 |
| (−0.125, 0, 0.25) | −0.678 | −0.241 | 0.059 | 0.921 | 1.079 | 1.096 | 1.128 | 1.900 |
| (0, 0.125, 0.25) | −0.676 | −0.241 | 0.059 | 0.923 | 1.077 | 1.095 | 1.126 | 1.901 |
| (0, −0.125, 0.25) | −0.676 | −0.241 | 0.059 | 0.923 | 1.077 | 1.095 | 1.126 | 1.901 |
| (0.125, 0, 0.5) | −0.678 | −0.241 | 0.059 | 0.921 | 1.079 | 1.096 | 1.128 | 1.900 |
| (0, 0.125, 0.5) | −0.676 | −0.241 | 0.059 | 0.923 | 1.077 | 1.095 | 1.126 | 1.901 |
| (0.188, 0.188, 0) | −1.017 | −0.602 | −0.292 | 0.070 | 0.207 | 0.290 | 1.343 | 1.526 |
| (−0.188, 0.188, 0) | −1.017 | −0.602 | −0.291 | 0.070 | 0.207 | 0.290 | 1.343 | 1.526 |
| (0.188, 0.188, 0.25) | −1.017 | −0.602 | −0.292 | 0.070 | 0.207 | 0.290 | 1.343 | 1.526 |
| (−0.188, 0.188, 0.25) | −1.017 | −0.602 | −0.291 | 0.070 | 0.207 | 0.290 | 1.343 | 1.526 |
| (0.188, −0.188, 0.25) | −1.017 | −0.602 | −0.291 | 0.070 | 0.207 | 0.290 | 1.343 | 1.526 |
| (−0.188, −0.188, 0.25) | −1.017 | −0.602 | −0.292 | 0.070 | 0.207 | 0.290 | 1.343 | 1.526 |
| (0.188, 0.188, 0.5) | −1.017 | −0.602 | −0.292 | 0.070 | 0.207 | 0.290 | 1.343 | 1.526 |
| (−0.188, 0.188, 0.5) | −1.017 | −0.602 | −0.291 | 0.070 | 0.207 | 0.290 | 1.343 | 1.526 |
| (−0.125, 0.125, 0) | −0.591 | −0.526 | −0.075 | 0.629 | 0.725 | 0.835 | 1.589 | 1.751 |
| (−0.125, 0.125, 0.25) | −0.591 | −0.526 | −0.075 | 0.629 | 0.725 | 0.835 | 1.589 | 1.751 |
| (0.125, −0.125, 0.25) | −0.591 | −0.526 | −0.075 | 0.629 | 0.725 | 0.835 | 1.589 | 1.751 |
| (−0.125, 0.125, 0.5) | −0.591 | −0.526 | −0.075 | 0.629 | 0.725 | 0.835 | 1.589 | 1.751 |
| (0.125, 0.125, 0) | −0.591 | −0.526 | −0.076 | 0.630 | 0.726 | 0.834 | 1.589 | 1.751 |

For the density VASP printed:

```
       N       E                     dE             d eps       ncg     rms          rms(c)
DAV:   1    -0.356649614420E+03   -0.35665E+03   -0.85437E+01 28152   0.402E+01    0.234E+01
DAV:   2    -0.418012333504E+03   -0.61363E+02   -0.31192E+02 31592   0.562E+01    0.408E+01
DAV:   3    -0.327532698598E+03    0.90480E+02   -0.97989E+01 29792   0.376E+01    0.103E+01
DAV:   4    -0.330195759506E+03   -0.26631E+01   -0.16222E+01 26552   0.114E+01    0.504E+00
DAV:   5    -0.330099840733E+03    0.95919E-01   -0.22547E+00 28656   0.600E+00    0.371E+00
DAV:   6    -0.329945491923E+03    0.15435E+00   -0.57060E-01 29000   0.418E+00    0.227E+00
DAV:   7    -0.329880196568E+03    0.65295E-01   -0.20987E-01 29016   0.224E+00    0.148E+00
DAV:   8    -0.329799707552E+03    0.80489E-01   -0.14374E-01 28040   0.229E+00    0.641E-01
DAV:   9    -0.329785055226E+03    0.14652E-01   -0.40196E-02 25776   0.847E-01    0.543E-01
DAV:  10    -0.329762912506E+03    0.22143E-01   -0.95649E-03 25336   0.483E-01    0.384E-01
DAV:  11    -0.329735585144E+03    0.27327E-01   -0.40478E-03 26104   0.433E-01    0.375E-01
DAV:  12    -0.329707423915E+03    0.28161E-01   -0.19356E-02 25016   0.637E-01    0.277E-01
DAV:  13    -0.329694739904E+03    0.12684E-01   -0.76790E-03 25472   0.424E-01    0.248E-01
DAV:  14    -0.329674131936E+03    0.20608E-01   -0.45997E-03 25888   0.515E-01    0.233E-01
DAV:  15    -0.329656617229E+03    0.17515E-01   -0.12301E-02 24720   0.579E-01    0.125E-01
DAV:  16    -0.329646084792E+03    0.10532E-01   -0.75426E-03 24568   0.349E-01    0.102E-01
DAV:  17    -0.329636669417E+03    0.94154E-02   -0.27876E-03 23976   0.374E-01    0.111E-01
DAV:  18    -0.329631024511E+03    0.56449E-02   -0.36014E-03 22280   0.288E-01    0.966E-02
DAV:  19    -0.329623314170E+03    0.77103E-02   -0.19603E-03 21288   0.279E-01    0.748E-02
DAV:  20    -0.329617934076E+03    0.53801E-02   -0.26068E-03 19872   0.258E-01    0.611E-02
DAV:  21    -0.329614340008E+03    0.35941E-02   -0.25417E-03 19704   0.254E-01    0.478E-02
DAV:  22    -0.329612657152E+03    0.16829E-02   -0.21167E-03 18992   0.220E-01    0.311E-02
DAV:  23    -0.329612465983E+03    0.19117E-03   -0.32502E-03 17688   0.149E-01    0.273E-02
DAV:  24    -0.329612614445E+03   -0.14846E-03   -0.19774E-03 17328   0.761E-02    0.351E-02
DAV:  25    -0.329612632823E+03   -0.18378E-04   -0.58884E-05 16280   0.224E-02    0.339E-02
DAV:  26    -0.329612583091E+03    0.49732E-04   -0.55526E-06 14536   0.194E-02    0.251E-02
DAV:  27    -0.329612509950E+03    0.73141E-04   -0.77517E-05 16528   0.474E-02    0.164E-02
DAV:  28    -0.329612511583E+03   -0.16324E-05   -0.81301E-05 16840   0.217E-02
   1 F= -.32961251E+03 E0= -.32960440E+03  d E =-.162155E-01
```

### The Fermi surface

Counting the electrons on the fine mesh at 300 K puts the Fermi level +23 meV from VASP's. The sheets are:

| Band | Share of the zone filled | States per eV and cell | Speed (10⁶ m/s) | Width (eV) |
| --- | --- | --- | --- | --- |
| 65 | 0.996 | 0.215 | 0.17 | 1.29 |
| 66 | 0.939 | 0.522 | 0.33 | 1.41 |
| 67 | 0.781 | 0.425 | 0.77 | 2.20 |
| 68 | 0.646 | 0.848 | 0.51 | 2.02 |
| 69 | 0.638 | 0.825 | 0.53 | 2.11 |

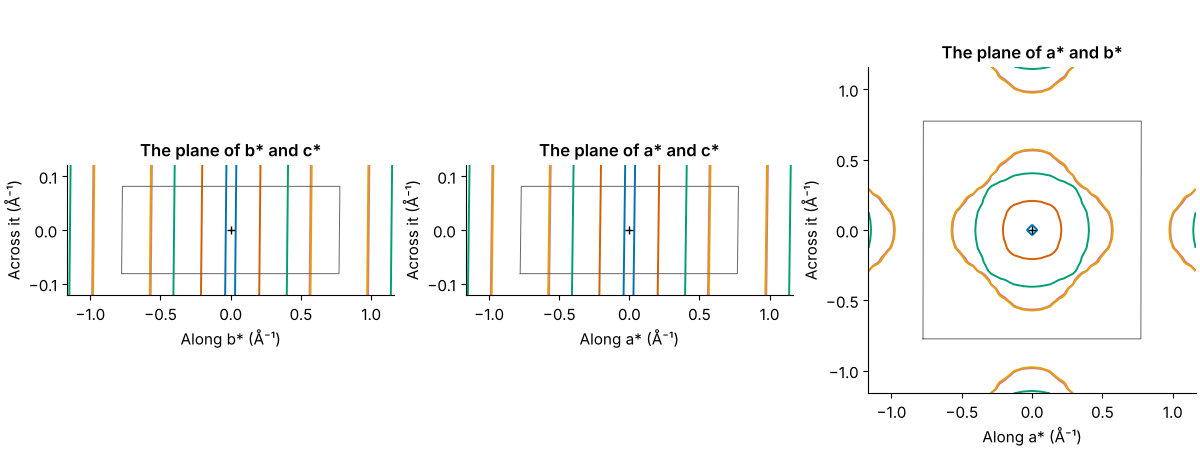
The Fermi surface of SiMo3H22 (S36), cut by three planes through Γ, which the cross marks. The grey outline is one cell of the reciprocal lattice, whose a*, b* and c* lie along the Cartesian directions (1.00, 0.00, 0.05), (0.00, 1.00, 0.04) and (0.00, 0.00, 1.00). A long, thin plane is stretched, so its two axes have different scales. Colours tell the bands apart.

### Conduction

With one time τ between collisions, σ/τ = e² ∑ vv (−∂f/∂E) over a unit volume. At 300 K, in 10¹⁹ S/(m s), it is:

```
    9.588     0.000    -0.002
    0.000     9.604    -0.002
   -0.002    -0.002     0.000
```

Each principal value gives a plasma energy ħ√(σ/τε₀). With one free path λ instead, σ/λ is the same sum with each term over its speed. In 10¹⁴ S/m² it is:

```
    1.754     0.000     0.000
    0.000     1.756     0.000
    0.000     0.000     0.000
```

5 bands cross the Fermi level, with 0.055 states per eV and atom and a root mean square speed of 0.52×10⁶ m/s. The unscreened plasma energies along the principal axes are under 0.01, 2.2 and 2.2 eV. The product of the resistivity and the free path is 85×10⁻¹⁶ Ω m², the inverse of the mean σ/λ, which is for grains side by side.

| T (K) | Fermi level (meV) | States per eV and atom | σ/τ (S/(m s)) | σ/τ on the coarser mesh | S (μV/K) | S on the coarser mesh |
| --- | --- | --- | --- | --- | --- | --- |
| 300 | +23 | 0.0549 | 6.40×10¹⁹ | 6.24×10¹⁹ | +3.4 | +2.1 |
| 600 | +27 | 0.0568 | 6.40×10¹⁹ | 6.23×10¹⁹ | +5.1 | +2.3 |
| 900 | +32 | 0.0595 | 6.38×10¹⁹ | 6.21×10¹⁹ | +5.3 | +1.8 |

### Limits

The crystal conducts over twenty times worse along (0.00, 0.00, 1.00) than across it, so band transport hardly applies that way. Two bands touch within 0.1 eV of the Fermi level. The Fourier series rounds that crossing, which tends to make the density of states too high and the speeds too low. A mesh twice as coarse, on the same density, changes the mean σ/τ by 2%, and a Fourier series smooths the places where bands cross. Spin–orbit coupling is left out. The time between collisions wasn't calculated, since that needs the coupling to phonons, so no resistivity is predicted. One time for all carriers often gives a metal's Seebeck coefficient the wrong sign.

## Electron–phonon coupling and superconductivity of SiMo3H22 in polymorph S36

Structure: S36 (P1), 52 atoms

Phonons scatter a metal's electrons between states at the Fermi level, and the strength λ of that scattering sets their extra mass and whether they pair. It is λ = N Σ ⟨|∂H/∂q|²⟩/ω², summed over the modes of a supercell, where N is its density of states for one spin, q is a mode's mass-weighted amplitude, and the mean is over pairs of states at the Fermi level.

The modes are sorted by frequency into groups. A group's modes are displaced together, each by A/ω with a random sign, so that the mean square change ΔH of the Hamiltonian is A² times the group's sum, apart from cross terms that average out over patterns of signs. A is set so that no atom moves by more than 0.04 Å. VASP calculates each arrangement forward and reversed. Its Hamiltonian is rebuilt among the states at rest within 2 eV of the Fermi level, from its levels and the overlaps of the smooth orbitals, and ΔH is half the difference of the two.

Gaussians stand for the Fermi surface, and their width is their standard deviation. S is the weighted sum of |ΔH|² over pairs of different states, and P their weight. Pairs that lie too close in wave vector for the supercell to tell apart have the rest of the weight, n² − P, where n is the mesh's own density of states. They take D, the variance of the states' own shifts. So the mean square is [S + (n² − P) D]/n², or S/P where P exceeds n².

The modes are those of the learned potential PET-MAD. The same runs correct their stiffness: r is DFT's restoring work on a group, −Σ F·u over the atoms' forces and displacements, over the potential's, which is A² for each mode. A group's coupling is then λ = N × mean square/(A² r), and its frequency is the potential's times √r.

### The density of states

The electron density of the primitive cell of 52 atoms was converged on a mesh of 6×6×1, in r²SCAN+rVV10:

```
ENCUT = 500
EDIFF = 5.199999999999999e-06
NBANDS = 115
ISMEAR = 0
SIGMA = 0.15
METAGGA = R2SCAN
LUSE_VDW = True
BPARAM = 11.95
CPARAM = 0.0093
ISYM = -1
```

```
       N       E                     dE             d eps       ncg     rms          rms(c)
DAV:   1    -0.336656701736E+03   -0.33666E+03   -0.37370E+01  6510   0.304E+01    0.145E+01
DAV:   2    -0.362866267671E+03   -0.26210E+02   -0.18506E+02  7510   0.429E+01    0.311E+01
DAV:   3    -0.324047629184E+03    0.38819E+02   -0.10173E+02  7150   0.283E+01    0.510E+00
DAV:   4    -0.326542197726E+03   -0.24946E+01   -0.60437E+00  6320   0.838E+00    0.305E+00
DAV:   5    -0.326565848005E+03   -0.23650E-01   -0.62006E-01  6890   0.441E+00    0.268E+00
DAV:   6    -0.326472567416E+03    0.93281E-01   -0.19291E-01  6800   0.294E+00    0.159E+00
DAV:   7    -0.326427672323E+03    0.44895E-01   -0.11499E-01  6800   0.197E+00    0.897E-01
DAV:   8    -0.326401086295E+03    0.26586E-01   -0.58408E-02  6990   0.183E+00    0.551E-01
DAV:   9    -0.326395465338E+03    0.56210E-02   -0.23123E-02  6520   0.943E-01    0.393E-01
DAV:  10    -0.326383507649E+03    0.11958E-01   -0.65211E-03  6470   0.389E-01    0.252E-01
DAV:  11    -0.326369525890E+03    0.13982E-01   -0.35246E-03  6320   0.426E-01    0.222E-01
DAV:  12    -0.326362321060E+03    0.72048E-02   -0.43706E-03  6250   0.356E-01    0.206E-01
DAV:  13    -0.326355889637E+03    0.64314E-02   -0.20966E-03  6260   0.362E-01    0.183E-01
DAV:  14    -0.326341335004E+03    0.14555E-01   -0.75650E-03  6350   0.610E-01    0.134E-01
DAV:  15    -0.326339064548E+03    0.22705E-02   -0.63938E-03  5870   0.258E-01    0.100E-01
DAV:  16    -0.326335575603E+03    0.34889E-02   -0.76431E-04  6600   0.197E-01    0.771E-02
DAV:  17    -0.326330085572E+03    0.54900E-02   -0.15681E-03  6470   0.342E-01    0.822E-02
DAV:  18    -0.326328489355E+03    0.15962E-02   -0.21359E-03  6050   0.204E-01    0.713E-02
DAV:  19    -0.326325559524E+03    0.29298E-02   -0.54414E-04  5950   0.175E-01    0.531E-02
DAV:  20    -0.326322389532E+03    0.31700E-02   -0.10609E-03  6200   0.247E-01    0.487E-02
DAV:  21    -0.326320557854E+03    0.18317E-02   -0.17256E-03  5010   0.210E-01    0.487E-02
DAV:  22    -0.326319894350E+03    0.66350E-03   -0.15194E-03  5170   0.156E-01    0.326E-02
DAV:  23    -0.326319590108E+03    0.30424E-03   -0.11650E-03  5180   0.121E-01    0.210E-02
DAV:  24    -0.326319545022E+03    0.45086E-04   -0.85185E-04  4510   0.729E-02    0.173E-02
DAV:  25    -0.326319529219E+03    0.15803E-04   -0.28844E-04  3970   0.414E-02    0.180E-02
DAV:  26    -0.326319527732E+03    0.14866E-05   -0.53021E-05  3950   0.166E-02    0.174E-02
DAV:  27    -0.326319504726E+03    0.23006E-04   -0.35047E-06  3520   0.118E-02    0.115E-02
DAV:  28    -0.326319448493E+03    0.56233E-04   -0.36005E-05  4100   0.388E-02    0.174E-02
DAV:  29    -0.326319452459E+03   -0.39653E-05   -0.41027E-05  3740   0.126E-02
   1 F= -.32631945E+03 E0= -.32630414E+03  d E =-.306317E-01
 E-fermi :  -0.4709
```

With that density and the kinetic-energy density held, the levels were found again on a mesh of 12×12×2, where the electrons fill them to −0.4338 eV. That mesh gives:

| Gaussians' width (eV) | States per eV, spin and cell at the Fermi level |
| --- | --- |
| 0.05 | 1.5106 |
| 0.1 | 1.4960 |
| 0.15 | 1.5386 |
| 0.2 | 1.6524 |
| 0.3 | 1.9408 |

With Gaussians of 0.1 eV, from −1 to +1 eV about the Fermi level in steps of 0.05 eV, it is:

```
5.942 5.681 5.337 4.986 4.761 4.730 4.811 4.824 4.642 4.279 3.853 3.482 3.194 2.950 2.685 2.365 2.017 1.723 1.551 1.497 1.496 1.485 1.439 1.383 1.381 1.469 1.602 1.681 1.668 1.658 1.802 2.167 2.656 3.099 3.383 3.521 3.600 3.705 3.901 4.203 4.540
```

λ and the Sommerfeld coefficient take the density of states at 0.05 eV, 0.058 per eV and atom, the narrowest width that agrees within a tenth with the 0.055 of the carriers' calculation, which interpolates the bands and smears them as at 300 K. Their difference is taken as its error, which that choice keeps under a tenth.

### The main supercell, of 104 atoms

Its vectors are 5.74, 5.74 and 38.69 Å long. The potential's phonons, in THz, are:

```
3.62i 1.82i 0.49 0.52 0.85 0.97 1.03 1.29 1.39 1.43 1.51 1.60 1.88 1.94 1.95 2.16
2.19 2.19 2.22 2.34 2.38 2.40 2.41 2.53 2.71 2.73 2.77 2.84 2.99 3.03 3.07 3.13
3.15 3.18 3.33 3.33 3.34 3.40 3.40 3.44 3.50 3.57 3.58 3.59 3.59 3.60 3.60 3.62
3.63 3.68 3.73 3.76 3.76 3.81 3.82 3.85 3.85 3.89 3.92 3.93 3.95 3.96 3.99 4.02
4.04 4.10 4.13 4.18 4.18 4.19 4.23 4.25 4.28 4.29 4.30 4.34 4.35 4.35 4.38 4.39
4.41 4.43 4.43 4.44 4.45 4.46 4.46 4.46 4.50 4.50 4.52 4.56 4.59 4.63 4.67 4.68
4.71 4.73 4.75 4.78 4.84 4.84 4.90 4.90 4.94 4.97 4.98 4.98 5.01 5.09 5.15 5.15
5.23 5.29 5.29 5.33 5.34 5.37 5.42 5.46 5.47 5.48 5.56 5.58 5.61 5.63 5.64 5.65
5.65 5.67 5.73 5.73 5.76 5.95 5.96 6.00 6.05 6.13 6.13 6.23 6.28 6.32 6.40 6.42
6.43 6.50 6.58 6.63 6.65 6.72 6.80 6.84 6.89 6.96 6.96 7.10 7.31 7.33 7.33 7.45
7.47 7.51 7.52 7.57 7.60 7.74 7.74 7.79 7.85 7.88 7.90 7.91 7.95 8.02 8.08 8.18
8.24 8.30 8.33 8.37 8.51 8.52 8.53 8.54 8.58 8.59 8.62 8.72 8.74 8.80 8.82 8.85
8.94 8.98 9.09 9.16 9.19 9.19 9.24 9.28 9.29 9.36 9.38 9.49 9.53 9.57 9.59 9.67
9.69 9.71 9.71 10.32 10.35 10.49 10.53 10.72 10.89 10.91 10.98 11.05 11.39 15.24 15.41 16.51
16.74 17.23 17.88 20.19 20.34 20.41 20.60 20.67 20.73 20.77 20.80 21.78 21.97 22.02 22.17 22.25
22.36 22.40 22.66 25.14 25.31 25.37 25.46 25.70 25.80 25.86 25.89 25.98 26.12 26.44 26.67 26.73
26.85 27.02 27.13 31.90 31.94 32.16 33.04 54.55 54.61 54.81 54.92 55.08 55.09 55.71 55.94 67.25
67.32 67.45 67.49 129.59 129.71 129.78 129.94 130.40 130.43 130.48 130.50 130.60 130.66 130.71 130.75 130.77
130.81 130.83 130.84 130.84 130.84 130.85 130.85 130.88 130.88 130.89 130.90 130.90 130.91 130.93 130.94 130.94
130.96 130.96 130.98 130.99 131.03
```

| Group | Modes | From (THz) | To (THz) | Geometric mean (THz) | Share on H | Share on Si | Share on Mo |
| --- | --- | --- | --- | --- | --- | --- | --- |
| 1 | 22 | 0.49 | 2.53 | 1.56 | 0.91 | 0.02 | 0.08 |
| 2 | 109 | 2.71 | 5.76 | 4.28 | 0.79 | 0.02 | 0.20 |
| 3 | 88 | 5.95 | 11.39 | 8.13 | 0.79 | 0.10 | 0.10 |
| 4 | 42 | 15.24 | 33.04 | 23.10 | 0.98 | 0.00 | 0.01 |
| 5 | 46 | 54.55 | 131.03 | 106.16 | 1.00 | 0.00 | 0.00 |

At rest, on a 5×5×1 mesh of 13 distinct wave vectors, VASP gave the lines below. Each batch of displaced runs had its own run at rest, so n and P can differ in their last digits from those shown.

```
       N       E                     dE             d eps       ncg     rms          rms(c)
DAV:   1    -0.673065560492E+03   -0.67307E+03   -0.24649E+01  9885   0.291E+01    0.203E+01
DAV:   2    -0.722221046075E+03   -0.49155E+02   -0.13232E+02 11385   0.413E+01    0.423E+01
DAV:   3    -0.648524893956E+03    0.73696E+02   -0.73243E+01 10980   0.265E+01    0.687E+00
DAV:   4    -0.653071847322E+03   -0.45470E+01   -0.10704E+01  9345   0.766E+00    0.419E+00
DAV:   5    -0.653130693967E+03   -0.58847E-01   -0.11330E+00 10650   0.422E+00    0.380E+00
DAV:   6    -0.652937742043E+03    0.19295E+00   -0.32440E-01 10380   0.288E+00    0.221E+00
DAV:   7    -0.652848066557E+03    0.89675E-01   -0.17566E-01 10395   0.201E+00    0.134E+00
DAV:   8    -0.652792527610E+03    0.55539E-01   -0.99286E-02 10770   0.192E+00    0.788E-01
DAV:   9    -0.652777482840E+03    0.15045E-01   -0.38174E-02  9615   0.978E-01    0.532E-01
DAV:  10    -0.652755011072E+03    0.22472E-01   -0.88389E-03  9900   0.434E-01    0.375E-01
DAV:  11    -0.652731402530E+03    0.23609E-01   -0.65634E-03  9990   0.575E-01    0.333E-01
DAV:  12    -0.652718147044E+03    0.13255E-01   -0.62076E-03  9525   0.433E-01    0.304E-01
DAV:  13    -0.652702406881E+03    0.15740E-01   -0.28993E-03  9345   0.306E-01    0.263E-01
DAV:  14    -0.652677230509E+03    0.25176E-01   -0.72898E-03  9540   0.516E-01    0.218E-01
DAV:  15    -0.652666979731E+03    0.10251E-01   -0.10180E-02  9420   0.395E-01    0.156E-01
DAV:  16    -0.652660336636E+03    0.66431E-02   -0.54841E-03  9060   0.240E-01    0.115E-01
DAV:  17    -0.652650873642E+03    0.94630E-02   -0.20061E-03 10350   0.269E-01    0.105E-01
DAV:  18    -0.652644952043E+03    0.59216E-02   -0.28297E-03  9315   0.249E-01    0.938E-02
DAV:  19    -0.652641317825E+03    0.36342E-02   -0.25438E-03  9195   0.160E-01    0.848E-02
DAV:  20    -0.652634282782E+03    0.70350E-02   -0.13841E-03 10005   0.233E-01    0.679E-02
DAV:  21    -0.652630260492E+03    0.40223E-02   -0.24557E-03  9195   0.210E-01    0.756E-02
DAV:  22    -0.652629293635E+03    0.96686E-03   -0.31439E-03  8730   0.148E-01    0.728E-02
DAV:  23    -0.652627611203E+03    0.16824E-02   -0.56518E-04  8670   0.133E-01    0.538E-02
DAV:  24    -0.652626287387E+03    0.13238E-02   -0.72994E-04  9135   0.141E-01    0.302E-02
DAV:  25    -0.652626051207E+03    0.23618E-03   -0.17047E-03  6390   0.839E-02    0.285E-02
DAV:  26    -0.652625937410E+03    0.11380E-03   -0.66060E-04  6945   0.631E-02    0.274E-02
DAV:  27    -0.652625908297E+03    0.29112E-04   -0.39988E-04  6255   0.481E-02    0.246E-02
DAV:  28    -0.652625844712E+03    0.63585E-04   -0.26548E-05  6645   0.300E-02    0.172E-02
DAV:  29    -0.652625794634E+03    0.50079E-04   -0.29001E-05  6300   0.271E-02    0.940E-03
DAV:  30    -0.652625781303E+03    0.13331E-04   -0.73506E-05  6135   0.223E-02    0.676E-03
DAV:  31    -0.652625759836E+03    0.21467E-04   -0.54883E-06  5580   0.152E-02    0.520E-03
DAV:  32    -0.652625726866E+03    0.32970E-04   -0.65379E-06  5520   0.152E-02    0.536E-03
DAV:  33    -0.652625707979E+03    0.18887E-04   -0.16283E-05  6285   0.110E-02    0.483E-03
DAV:  34    -0.652625676463E+03    0.31516E-04   -0.41306E-06  5910   0.162E-02    0.498E-03
DAV:  35    -0.652625646752E+03    0.29711E-04   -0.78432E-06  5955   0.185E-02    0.538E-03
DAV:  36    -0.652625615589E+03    0.31164E-04   -0.52361E-06  5805   0.222E-02    0.681E-03
DAV:  37    -0.652625601039E+03    0.14549E-04   -0.20284E-05  6105   0.164E-02    0.559E-03
DAV:  38    -0.652625588555E+03    0.12485E-04   -0.11914E-05  6510   0.151E-02    0.415E-03
DAV:  39    -0.652625584296E+03    0.42582E-05   -0.26522E-05  6240   0.121E-02
   1 F= -.65262558E+03 E0= -.65258154E+03  d E =-.880926E-01
 E-fermi :  -0.4206
```

The root mean square force is 0.027 eV/Å. The levels within 0.45 eV of the Fermi level, measured from it, are:

```
Γ: −0.031 0.067 0.068 0.302
(0, 0.2, 0): −0.399 −0.029 0.255
(0, 0.4, 0): −0.386 −0.108 0.059 0.092
(0.2, −0.4, 0): −0.447 0.083 0.143
(0.2, −0.2, 0): −0.304 0.403
(0.2, 0, 0): −0.398 −0.029 0.255
(0.2, 0.2, 0): −0.302 0.402
(0.2, 0.4, 0): −0.448 0.084 0.145
(0.4, −0.4, 0): −0.213 −0.169
(0.4, −0.2, 0): −0.447 0.083 0.143
(0.4, 0, 0): −0.386 −0.108 0.059 0.092
(0.4, 0.2, 0): −0.448 0.084 0.145
(0.4, 0.4, 0): −0.211 −0.167
```

With Gaussians of 0.15 eV this mesh has n = 3.6765 states per eV and spin, and its pairs of different states have the weight P = 10.3889 per eV².

As an example of the elements, these are the sizes in meV of pattern 1's ΔH among the levels nearest the Fermi level at Γ, which lie at −0.728, −0.726, −0.031, 0.067, 0.068 and 0.302 eV:

```
Group 1
   0.55    0.00    0.04    0.02    0.01    1.28
   0.00    0.55    0.01    0.01    0.02    0.46
   0.04    0.01    0.50    0.01    0.00    0.01
   0.02    0.01    0.01    0.70    0.02    0.01
   0.01    0.02    0.00    0.02    0.55    0.02
   1.28    0.46    0.01    0.01    0.02    0.45
Group 2
   2.85    0.01    0.25    2.48    3.36    0.95
   0.01    2.35    0.72    2.55    2.54    0.11
   0.25    0.72    5.70    0.68    1.42    2.70
   2.48    2.55    0.68    0.30    0.01    0.19
   3.36    2.54    1.42    0.01    0.40    1.33
   0.95    0.11    2.70    0.19    1.33    3.15
Group 3
   0.10    0.04    2.26    0.12    0.72    1.91
   0.04    0.05    0.85    0.66    0.44    2.54
   2.26    0.85    0.50    1.99    0.65    0.52
   0.12    0.66    1.99    0.15    0.01    0.81
   0.72    0.44    0.65    0.01    0.15    0.42
   1.91    2.54    0.52    0.81    0.42    0.40
Group 4
   3.80    0.05    3.40    0.40    5.06    3.77
   0.05    5.06    0.99    0.47    0.41    1.48
   3.40    0.99    2.25    0.57    1.60    0.10
   0.40    0.47    0.57    2.85    0.00    3.45
   5.06    0.41    1.60    0.00    2.86    6.04
   3.77    1.48    0.10    3.45    6.04    2.96
Group 5
   0.85    0.03    0.00    0.16    0.12    0.00
   0.03    0.70    0.02    0.16    0.11    0.01
   0.00    0.02    0.45    1.18    1.21    3.76
   0.16    0.16    1.18    0.57    0.61    0.07
   0.12    0.11    1.21    0.61    2.82    0.01
   0.00    0.01    3.76    0.07    0.01    1.60
```

Pattern 1. VASP's last line for each group, forward and then reversed:

```
   1 F= -.65262589E+03 E0= -.65258184E+03  d E =-.880932E-01
   1 F= -.65262541E+03 E0= -.65258137E+03  d E =-.880869E-01
   1 F= -.65262511E+03 E0= -.65258105E+03  d E =-.881200E-01
   1 F= -.65262328E+03 E0= -.65257926E+03  d E =-.880489E-01
   1 F= -.65262316E+03 E0= -.65257917E+03  d E =-.879746E-01
   1 F= -.65262289E+03 E0= -.65257882E+03  d E =-.881464E-01
   1 F= -.65260596E+03 E0= -.65256192E+03  d E =-.880697E-01
   1 F= -.65261124E+03 E0= -.65256713E+03  d E =-.882174E-01
   1 F= -.65250913E+03 E0= -.65246504E+03  d E =-.881880E-01
   1 F= -.65251460E+03 E0= -.65247061E+03  d E =-.879730E-01
```

| Group | A² (meV) | DFT's work (meV) | S (meV²/eV²) | D (meV²) | Mean square (meV²) | Its λ |
| --- | --- | --- | --- | --- | --- | --- |
| 1 | 0.0064 | −0.01 | 0.616 | 0.003 | 0.046 | 0.0976 |
| 2 | 0.0270 | 2.63 | 9.768 | 2.459 | 1.292 | 0.1563 |
| 3 | 0.1171 | 7.89 | 188.753 | 0.104 | 13.989 | 0.4895 |
| 4 | 0.6473 | 34.06 | 90.275 | 6.980 | 8.294 | 0.0310 |
| 5 | 4.9911 | 227.60 | 18.930 | 2.749 | 2.037 | 0.0012 |

Pattern 2. VASP's last line for each group, forward and then reversed:

```
   1 F= -.65262574E+03 E0= -.65258170E+03  d E =-.880935E-01
   1 F= -.65262543E+03 E0= -.65258139E+03  d E =-.880899E-01
   1 F= -.65262530E+03 E0= -.65258129E+03  d E =-.880052E-01
   1 F= -.65262440E+03 E0= -.65258031E+03  d E =-.881760E-01
   1 F= -.65262303E+03 E0= -.65257906E+03  d E =-.879299E-01
   1 F= -.65262214E+03 E0= -.65257802E+03  d E =-.882384E-01
   1 F= -.65261331E+03 E0= -.65256921E+03  d E =-.882016E-01
   1 F= -.65260859E+03 E0= -.65256456E+03  d E =-.880585E-01
   1 F= -.65249721E+03 E0= -.65245328E+03  d E =-.878665E-01
   1 F= -.65250452E+03 E0= -.65246039E+03  d E =-.882661E-01
```

| Group | A² (meV) | DFT's work (meV) | S (meV²/eV²) | D (meV²) | Mean square (meV²) | Its λ |
| --- | --- | --- | --- | --- | --- | --- |
| 1 | 0.0078 | 0.12 | 1.367 | 0.002 | 0.102 | 0.1746 |
| 2 | 0.0143 | 1.48 | 4.741 | 1.403 | 0.675 | 0.1540 |
| 3 | 0.1257 | 8.83 | 156.424 | 0.459 | 11.679 | 0.3808 |
| 4 | 0.5693 | 29.39 | 37.438 | 5.869 | 4.128 | 0.0176 |
| 5 | 5.4675 | 249.66 | 24.768 | 2.378 | 2.383 | 0.0013 |

Pattern 3. VASP's last line for each group, forward and then reversed:

```
   1 F= -.65262565E+03 E0= -.65258160E+03  d E =-.880874E-01
   1 F= -.65262566E+03 E0= -.65258162E+03  d E =-.880810E-01
   1 F= -.65262479E+03 E0= -.65258073E+03  d E =-.881190E-01
   1 F= -.65262414E+03 E0= -.65258010E+03  d E =-.880699E-01
   1 F= -.65262355E+03 E0= -.65257943E+03  d E =-.882476E-01
   1 F= -.65262414E+03 E0= -.65258017E+03  d E =-.879420E-01
   1 F= -.65261210E+03 E0= -.65256799E+03  d E =-.882087E-01
   1 F= -.65260648E+03 E0= -.65256245E+03  d E =-.880702E-01
   1 F= -.65251271E+03 E0= -.65246855E+03  d E =-.883169E-01
   1 F= -.65250332E+03 E0= -.65245940E+03  d E =-.878451E-01
```

| Group | A² (meV) | DFT's work (meV) | S (meV²/eV²) | D (meV²) | Mean square (meV²) | Its λ |
| --- | --- | --- | --- | --- | --- | --- |
| 1 | 0.0104 | 0.02 | 0.776 | 0.014 | 0.061 | 0.0784 |
| 2 | 0.0216 | 2.19 | 7.266 | 1.833 | 0.962 | 0.1455 |
| 3 | 0.0893 | 5.09 | 45.091 | 0.446 | 3.439 | 0.1578 |
| 4 | 0.6186 | 32.74 | 90.143 | 6.322 | 8.132 | 0.0318 |
| 5 | 5.1521 | 235.39 | 15.374 | 3.189 | 1.875 | 0.0011 |

Here N = 2 × 1.5106 = 3.0211 per eV, which is kept at every width. Averaged over the patterns:

| Group | r | Frequency times √r (THz) | λ at 0.05 eV | λ at 0.1 eV | λ at 0.15 eV | λ at 0.2 eV | λ at 0.3 eV |
| --- | --- | --- | --- | --- | --- | --- | --- |
| 1 | 0.225 | 0.74 | 0.0527 | 0.1109 | 0.1168 | 0.1155 | 0.1085 |
| 2 | 0.924 | 4.12 | 0.2532 | 0.1280 | 0.1519 | 0.1911 | 0.2692 |
| 3 | 0.737 | 6.98 | 0.2356 | 0.3757 | 0.3427 | 0.2862 | 0.1926 |
| 4 | 1.247 | 25.80 | 0.0191 | 0.0221 | 0.0268 | 0.0315 | 0.0373 |
| 5 | 0.992 | 105.75 | 0.0006 | 0.0009 | 0.0012 | 0.0013 | 0.0011 |
| Sum |  |  | 0.5612 | 0.6376 | 0.6396 | 0.6255 | 0.6087 |

### The small supercell, of 52 atoms

Its vectors are 4.06, 4.06 and 38.69 Å long. The potential's phonons, in THz, are:

```
0.49 0.52 0.85 0.97 1.03 1.43 1.51 1.60 1.88 1.94 2.16 2.19 2.33 2.38 2.40 2.71
2.77 2.99 3.07 3.18 3.33 3.40 3.58 3.60 3.63 3.68 3.73 3.76 3.84 3.85 3.93 3.96
3.99 4.02 4.10 4.18 4.23 4.25 4.30 4.34 4.38 4.39 4.41 4.43 4.44 4.45 4.47 4.50
4.56 4.59 4.67 4.73 4.75 4.84 4.90 4.94 4.98 5.01 5.29 5.29 5.33 5.48 5.62 5.64
5.65 5.67 5.76 5.95 6.05 6.13 6.23 6.28 6.32 6.40 6.42 6.43 6.57 6.65 6.80 6.89
6.96 6.96 7.32 7.45 7.51 7.60 7.74 7.85 7.88 7.91 8.02 8.08 8.18 8.24 8.30 8.37
8.52 8.53 8.59 8.82 8.85 9.19 9.69 9.71 10.32 10.53 10.72 10.88 11.05 11.39 16.74 17.88
20.67 20.73 20.77 20.80 22.17 22.36 22.40 22.66 25.14 25.37 26.44 26.67 26.73 26.84 27.02 27.13
32.16 33.04 54.55 54.92 55.71 55.94 67.45 67.49 129.59 129.71 130.40 130.43 130.48 130.50 130.60 130.71
130.75 130.81 130.83 130.84 130.85 130.89 130.90 130.91 130.96
```

| Group | Modes | From (THz) | To (THz) | Geometric mean (THz) | Share on H | Share on Si | Share on Mo |
| --- | --- | --- | --- | --- | --- | --- | --- |
| 1 | 12 | 0.49 | 2.19 | 1.24 | 0.83 | 0.03 | 0.14 |
| 2 | 50 | 2.33 | 5.48 | 4.00 | 0.84 | 0.03 | 0.13 |
| 3 | 48 | 5.62 | 11.39 | 7.61 | 0.77 | 0.08 | 0.15 |
| 4 | 20 | 16.74 | 33.04 | 23.84 | 0.99 | 0.00 | 0.01 |
| 5 | 23 | 54.55 | 130.96 | 106.18 | 1.00 | 0.00 | 0.00 |

At rest, on a 6×6×1 mesh of 18 distinct wave vectors, VASP gave the lines below. Each batch of displaced runs had its own run at rest, so n and P can differ in their last digits from those shown.

```
       N       E                     dE             d eps       ncg     rms          rms(c)
DAV:   1    -0.336655588634E+03   -0.33666E+03   -0.37367E+01  6510   0.304E+01    0.145E+01
DAV:   2    -0.362862934085E+03   -0.26207E+02   -0.18505E+02  7510   0.429E+01    0.311E+01
DAV:   3    -0.324047790254E+03    0.38815E+02   -0.10173E+02  7150   0.283E+01    0.510E+00
DAV:   4    -0.326542178546E+03   -0.24944E+01   -0.60426E+00  6320   0.837E+00    0.305E+00
DAV:   5    -0.326565806680E+03   -0.23628E-01   -0.61995E-01  6890   0.441E+00    0.268E+00
DAV:   6    -0.326472554731E+03    0.93252E-01   -0.19287E-01  6800   0.294E+00    0.159E+00
DAV:   7    -0.326427661340E+03    0.44893E-01   -0.11497E-01  6800   0.197E+00    0.897E-01
DAV:   8    -0.326401077518E+03    0.26584E-01   -0.58405E-02  6990   0.183E+00    0.551E-01
DAV:   9    -0.326395456981E+03    0.56205E-02   -0.23120E-02  6520   0.943E-01    0.393E-01
DAV:  10    -0.326383501496E+03    0.11955E-01   -0.65196E-03  6470   0.389E-01    0.252E-01
DAV:  11    -0.326369520365E+03    0.13981E-01   -0.35237E-03  6310   0.426E-01    0.222E-01
DAV:  12    -0.326362318198E+03    0.72022E-02   -0.43702E-03  6250   0.356E-01    0.206E-01
DAV:  13    -0.326355887081E+03    0.64311E-02   -0.20958E-03  6260   0.362E-01    0.183E-01
DAV:  14    -0.326341334542E+03    0.14553E-01   -0.75655E-03  6350   0.610E-01    0.134E-01
DAV:  15    -0.326339064335E+03    0.22702E-02   -0.63932E-03  5870   0.258E-01    0.100E-01
DAV:  16    -0.326335578070E+03    0.34863E-02   -0.76377E-04  6600   0.197E-01    0.771E-02
DAV:  17    -0.326330088173E+03    0.54899E-02   -0.15691E-03  6480   0.342E-01    0.821E-02
DAV:  18    -0.326328488961E+03    0.15992E-02   -0.21327E-03  6050   0.204E-01    0.713E-02
DAV:  19    -0.326325558695E+03    0.29303E-02   -0.54455E-04  5950   0.175E-01    0.531E-02
DAV:  20    -0.326322388258E+03    0.31704E-02   -0.10621E-03  6200   0.247E-01    0.487E-02
DAV:  21    -0.326320556197E+03    0.18321E-02   -0.17269E-03  5010   0.210E-01    0.487E-02
DAV:  22    -0.326319894715E+03    0.66148E-03   -0.15230E-03  5170   0.156E-01    0.326E-02
DAV:  23    -0.326319591698E+03    0.30302E-03   -0.11655E-03  5150   0.121E-01    0.211E-02
DAV:  24    -0.326319545712E+03    0.45985E-04   -0.84528E-04  4530   0.728E-02    0.173E-02
DAV:  25    -0.326319529110E+03    0.16603E-04   -0.28689E-04  3970   0.415E-02    0.180E-02
DAV:  26    -0.326319527057E+03    0.20527E-05   -0.54305E-05  3950   0.169E-02    0.172E-02
DAV:  27    -0.326319501472E+03    0.25585E-04   -0.40716E-06  3630   0.128E-02    0.110E-02
DAV:  28    -0.326319448237E+03    0.53235E-04   -0.33408E-05  4110   0.379E-02    0.163E-02
DAV:  29    -0.326319452312E+03   -0.40750E-05   -0.40487E-05  3750   0.126E-02
   1 F= -.32631945E+03 E0= -.32630414E+03  d E =-.306318E-01
 E-fermi :  -0.4709
```

The root mean square force is 0.033 eV/Å. The levels within 0.45 eV of the Fermi level, measured from it, are:

```
(0.083, −0.417, 0): −0.269 −0.226
(0.083, −0.25, 0): −0.440 0.007 0.396
(0.083, −0.083, 0): −0.217 0.113
(0.083, 0.083, 0): −0.218 0.113
(0.083, 0.25, 0): −0.440 0.007 0.396
(0.083, 0.417, 0): −0.269 −0.226
(0.25, −0.25, 0): −0.423 −0.363 −0.293 −0.191
(0.25, −0.083, 0): −0.439 0.005 0.397
(0.25, 0.083, 0): −0.439 0.006 0.397
(0.25, 0.25, 0): −0.423 −0.364 −0.293 −0.191
(0.417, −0.417, 0): 0.257 0.418
(0.417, −0.083, 0): −0.267 −0.225
(0.417, 0.083, 0): −0.267 −0.225
(0.417, 0.417, 0): 0.258 0.418
```

With Gaussians of 0.15 eV this mesh has n = 1.5275 states per eV and spin, and its pairs of different states have the weight P = 0.9515 per eV².

As an example of the elements, these are the sizes in meV of pattern 1's ΔH among the levels nearest the Fermi level at (0.083, 0.083, 0), which lie at −0.834, −0.618, −0.218, 0.113, 0.891 and 1.036 eV:

```
Group 1
   2.70    0.09    0.06    0.53    0.76    0.09
   0.09    2.70    0.08    1.63    0.44    0.11
   0.06    0.08    2.55    0.18    0.38    0.15
   0.53    1.63    0.18    2.50    0.19    0.58
   0.76    0.44    0.38    0.19    2.60    0.11
   0.09    0.11    0.15    0.58    0.11    2.65
Group 2
   0.25    0.54    1.94    0.18    0.80    0.65
   0.54    0.50    0.23    0.49    0.20    1.14
   1.94    0.23    7.70    0.35    0.58    1.90
   0.18    0.49    0.35    3.75    1.81    0.87
   0.80    0.20    0.58    1.81    0.40    0.05
   0.65    1.14    1.90    0.87    0.05    0.40
Group 3
   3.25    4.08    0.40    3.04    1.47    6.08
   4.08    3.25    2.31    2.52    1.89    0.27
   0.40    2.31    3.45    2.41    0.56    2.46
   3.04    2.52    2.41    5.60    0.09    3.78
   1.47    1.89    0.56    0.09    3.10    2.39
   6.08    0.27    2.46    3.78    2.39    2.61
Group 4
   0.25    1.49    6.80    2.53    1.05    3.55
   1.49    0.05    5.17    0.48    4.22    1.01
   6.80    5.17    0.90    1.85    0.96    4.52
   2.53    0.48    1.85    3.25   12.28    0.36
   1.05    4.22    0.96   12.28    1.71    6.91
   3.55    1.01    4.52    0.36    6.91    0.87
Group 5
   0.65    1.09    0.11    0.06    0.04    1.37
   1.09    0.85    0.03    0.31    0.29    0.34
   0.11    0.03    1.45    2.15    0.86    1.31
   0.06    0.31    2.15    3.50    0.24    0.92
   0.04    0.29    0.86    0.24    0.70    0.44
   1.37    0.34    1.31    0.92    0.44    1.55
```

Pattern 1. VASP's last line for each group, forward and then reversed:

```
   1 F= -.32631915E+03 E0= -.32630383E+03  d E =-.306378E-01
   1 F= -.32631959E+03 E0= -.32630428E+03  d E =-.306235E-01
   1 F= -.32631946E+03 E0= -.32630420E+03  d E =-.305230E-01
   1 F= -.32631861E+03 E0= -.32630323E+03  d E =-.307558E-01
   1 F= -.32631817E+03 E0= -.32630291E+03  d E =-.305356E-01
   1 F= -.32631767E+03 E0= -.32630230E+03  d E =-.307390E-01
   1 F= -.32630983E+03 E0= -.32629456E+03  d E =-.305527E-01
   1 F= -.32630863E+03 E0= -.32629324E+03  d E =-.307702E-01
   1 F= -.32624603E+03 E0= -.32623074E+03  d E =-.305794E-01
   1 F= -.32624657E+03 E0= -.32623122E+03  d E =-.306941E-01
```

| Group | A² (meV) | DFT's work (meV) | S (meV²/eV²) | D (meV²) | Mean square (meV²) | Its λ |
| --- | --- | --- | --- | --- | --- | --- |
| 1 | 0.0074 | 0.05 | 0.176 | 0.011 | 0.082 | 0.0204 |
| 2 | 0.0170 | 0.68 | 0.271 | 5.916 | 3.620 | 0.4045 |
| 3 | 0.1099 | 3.88 | 6.869 | 0.960 | 3.513 | 0.0666 |
| 4 | 0.8303 | 20.39 | 9.771 | 1.093 | 4.835 | 0.0071 |
| 5 | 6.3847 | 146.43 | 3.881 | 4.108 | 4.096 | 0.0010 |

Pattern 2. VASP's last line for each group, forward and then reversed:

```
   1 F= -.32631931E+03 E0= -.32630400E+03  d E =-.306276E-01
   1 F= -.32631942E+03 E0= -.32630410E+03  d E =-.306362E-01
   1 F= -.32631919E+03 E0= -.32630400E+03  d E =-.303830E-01
   1 F= -.32631844E+03 E0= -.32630299E+03  d E =-.308987E-01
   1 F= -.32631830E+03 E0= -.32630292E+03  d E =-.307479E-01
   1 F= -.32631889E+03 E0= -.32630361E+03  d E =-.305529E-01
   1 F= -.32631150E+03 E0= -.32629643E+03  d E =-.301397E-01
   1 F= -.32630701E+03 E0= -.32629144E+03  d E =-.311537E-01
   1 F= -.32625269E+03 E0= -.32623743E+03  d E =-.305182E-01
   1 F= -.32624075E+03 E0= -.32622536E+03  d E =-.307634E-01
```

| Group | A² (meV) | DFT's work (meV) | S (meV²/eV²) | D (meV²) | Mean square (meV²) | Its λ |
| --- | --- | --- | --- | --- | --- | --- |
| 1 | 0.0075 | 0.08 | 0.171 | 0.010 | 0.079 | 0.0193 |
| 2 | 0.0247 | 1.08 | 0.845 | 5.200 | 3.442 | 0.2658 |
| 3 | 0.0723 | 2.29 | 12.659 | 1.281 | 6.184 | 0.1784 |
| 4 | 0.7898 | 20.33 | 8.998 | 14.654 | 12.535 | 0.0193 |
| 5 | 6.3463 | 145.59 | 7.567 | 3.920 | 5.565 | 0.0013 |

Pattern 3. VASP's last line for each group, forward and then reversed:

```
   1 F= -.32631921E+03 E0= -.32630389E+03  d E =-.306394E-01
   1 F= -.32631951E+03 E0= -.32630420E+03  d E =-.306255E-01
   1 F= -.32631791E+03 E0= -.32630236E+03  d E =-.310994E-01
   1 F= -.32632000E+03 E0= -.32630491E+03  d E =-.301843E-01
   1 F= -.32631791E+03 E0= -.32630261E+03  d E =-.305862E-01
   1 F= -.32631846E+03 E0= -.32630310E+03  d E =-.307315E-01
   1 F= -.32630877E+03 E0= -.32629350E+03  d E =-.305382E-01
   1 F= -.32630751E+03 E0= -.32629213E+03  d E =-.307693E-01
   1 F= -.32624286E+03 E0= -.32622747E+03  d E =-.307770E-01
   1 F= -.32625204E+03 E0= -.32623678E+03  d E =-.305110E-01
```

| Group | A² (meV) | DFT's work (meV) | S (meV²/eV²) | D (meV²) | Mean square (meV²) | Its λ |
| --- | --- | --- | --- | --- | --- | --- |
| 1 | 0.0078 | 0.09 | 0.387 | 0.009 | 0.171 | 0.0398 |
| 2 | 0.0227 | 0.80 | 0.687 | 8.121 | 5.104 | 0.4274 |
| 3 | 0.0892 | 3.33 | 27.373 | 0.966 | 12.303 | 0.2874 |
| 4 | 0.9261 | 22.55 | 18.315 | 1.184 | 8.550 | 0.0112 |
| 5 | 6.2956 | 144.09 | 3.124 | 8.747 | 6.519 | 0.0016 |

Here N = 1 × 1.5106 = 1.5106 per eV, which is kept at every width. Averaged over the patterns:

| Group | r | Frequency times √r (THz) | λ at 0.05 eV | λ at 0.1 eV | λ at 0.15 eV | λ at 0.2 eV | λ at 0.3 eV |
| --- | --- | --- | --- | --- | --- | --- | --- |
| 1 | 0.827 | 1.13 | 0.0015 | 0.0056 | 0.0265 | 0.0430 | 0.0554 |
| 2 | 0.793 | 3.57 | 0.0484 | 0.3429 | 0.3659 | 0.2695 | 0.2070 |
| 3 | 0.725 | 6.48 | 0.0025 | 0.0552 | 0.1775 | 0.2585 | 0.2885 |
| 4 | 1.244 | 26.59 | 0.0036 | 0.0096 | 0.0125 | 0.0173 | 0.0254 |
| 5 | 0.997 | 106.00 | 0.0002 | 0.0009 | 0.0013 | 0.0013 | 0.0012 |
| Sum |  |  | 0.0561 | 0.4141 | 0.5837 | 0.5896 | 0.5775 |

### The coupling and the temperature

| Gaussians' width (eV) | States per eV and atom at the Fermi level | λ in 104 atoms, at a fixed density of states | λ in 52 atoms, at a fixed density of states |
| --- | --- | --- | --- |
| 0.05 | 0.0581 | 0.561 | 0.056 |
| 0.1 | 0.0575 | 0.638 | 0.414 |
| 0.15 | 0.0592 | 0.640 | 0.584 |
| 0.2 | 0.0636 | 0.626 | 0.590 |
| 0.3 | 0.0746 | 0.609 | 0.577 |

The main supercell's patterns give 0.776, 0.728 and 0.415 at 0.15 eV, and their mean is λ = 0.640. Each group's standard deviation over the patterns, as a share of its mean and pooled over the supercells, is 0.44, 0.17, 0.56, 0.41 and 0.18. Times its part of λ and over √3, these give 0.0294, 0.0150, 0.1111, 0.0063 and 0.0001, which in quadrature are the sampling error. The other errors are the difference from the smaller supercell, the average's largest change over the widths at which its mesh keeps half its density of states, and the density of states' error, given above:

| Sampling | Difference from the smaller cell, its sampling included | Gaussians' width in the average | In the density of states | In quadrature |
| --- | --- | --- | --- | --- |
| 0.116 | 0.056 | 0.078 | 0.036 | 0.155 |

At 47.99 K for each THz the groups' frequencies are 36, 197, 335, 1238 and 5075 K. Weighted by their parts of λ, their logarithmic mean is ω_log = 208 K and their root mean square is ω₂ = 428 K.

Allen and Dynes's formula is Tc = f₁ f₂ (ω_log/1.2) exp[−1.04 (1 + λ)/(λ − μ* (1 + 0.62 λ))], with f₁ = [1 + (λ/(2.46 (1 + 3.8 μ*)))^(3/2)]^(1/3) and f₂ = 1 + (ω₂/ω_log − 1) λ²/(λ² + (1.82 (1 + 6.3 μ*) ω₂/ω_log)²). It is zero where the denominator isn't positive. For μ* = 0.1 the denominator is 0.500, f₁ = 1.027 and f₂ = 1.011. In K, at λ and at the two ends of its bar:

| Coulomb repulsion μ*, a setting | At λ = 0.64 | At λ = 0.48 | At λ = 0.79 |
| --- | --- | --- | --- |
| 0 | 13.0 | 7.5 | 18.3 |
| 0.1 | 5.9 | 2.3 | 10.1 |
| 0.13 | 4.3 | 1.3 | 8.1 |
| 0.16 | 3.0 | 0.66 | 6.3 |

The electrons' heat capacity is γT, with γ = (π²k²/3) × 0.0581 per eV and atom × (1 + λ) = 0.225 mJ/K² for a mole of atoms.

The density's relative error, 0.056, moves both factors, and λ's other errors come to 0.151, so γ's bar is 0.137 × √(0.151² + [0.056 × (1 + 2λ)]²) = 0.027 mJ/K². The smaller supercell has ω_log = 205 K.

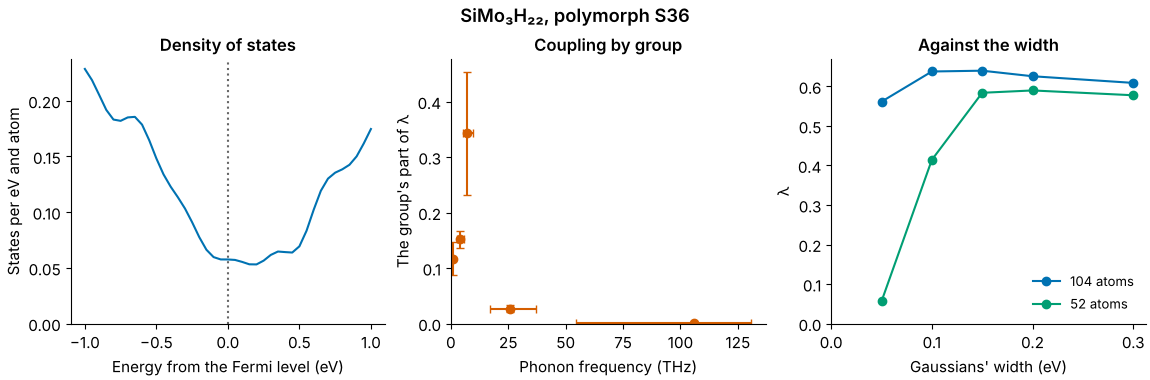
The density of states of both spins, with Gaussians of 0.1 eV (left). Each group of phonons' part of the coupling λ in the main supercell, with its range of frequencies and its sampling error (middle). The whole of λ against the width of the Gaussians that stand for the Fermi surface, at a fixed density of states (right).

### Limits

The strongest group's part scatters by 56% between patterns, pooled over the 6 patterns of both supercells. The main supercell's 3 can't average that out. So λ may be well off in either direction.

The main supercell holds 2 of the phonons' wave vectors, and the smaller one Γ alone. In the smaller one, pairs of different states have 41% of the weight, against 77% in the main one, and the states' own shifts stand in for the rest.

The Coulomb repulsion μ* wasn't calculated, so the temperature is given for several settings, and always with the same mean phonon.

Every mode takes its group's mean correction to the stiffness, though the coupling itself softens the modes that couple most. Using the mean therefore tends to underestimate λ, which no bar covers.

The theory is isotropic and harmonic. Spin polarisation, spin fluctuations and spin–orbit coupling are left out, and no bar covers those or the functional's error.

Relaxed in PET-MAD the atoms moved by up to 0.31 Å, so its curvatures were taken at DFT's positions.

Modes that are imaginary or under 0.25 THz in PET-MAD, which need not be so in DFT, are left out: 2 of the supercell's 309.

### Wall time and hardware

Phonons by finite displacements in PET-MAD, supercells of 104 and 52 atoms: 164 s of wall time on 16 virtual x86-64 CPUs (Intel(R) Xeon(R) Processor @ 2.80GHz), loading included
VASP, r²SCAN+rVV10, 52 atoms on 144 wave vectors: 1288 s of wall time on 60 virtual x86-64 CPUs
VASP, r²SCAN+rVV10, displaced supercell of 104 atoms on 13 wave vectors: a median of 747 s of wall time each over 30 runs, on 60 virtual x86-64 CPUs
VASP, r²SCAN+rVV10, displaced supercell of 52 atoms on 18 wave vectors: a median of 130 s of wall time each over 30 runs, on 60 virtual x86-64 CPUs

Further known sources of error: the size of the finite steps or strains.

## Ion migration in SiMo3H22, polymorph S36

Barriers to a vacancy's hops by the climbing-image nudged elastic band, in a learned interatomic potential that is given the cell's charge. It asks whether any ion moves easily enough to conduct. Only single vacancies are followed. Interstitials, the cost of making a vacancy, its trapping by dopants, grain boundaries and electronic conduction are left out, and the nuclei are classical. In the r²SCAN+rVV10 relaxation this structure had no gap, though a hybrid functional may open one. In a true metal the charges are only nominal, and a real vacancy would be screened. The runs with vacancies failed. No barrier was checked in DFT.

### The cell

The hops below are between the numbered atoms of the cell as the potential relaxed it.

Relaxed again in the learned potential, the cell has 52 atoms, with a = 4.059, b = 4.059 and c = 38.724 Å, α = 92.7°, β = 92.1° and γ = 90.0°. Its volume is 12.250 Å³ per atom, the same as in r²SCAN+rVV10. This is the smallest cell with its shortest edges, and all directions below refer to it.

(This table is printed above, under “Molecular dynamics of SiMo3H22, polymorph S36”.)

### Hops of an H vacancy

Taking out one H ion leaves a cell of charge +1, by the nominal charges, and that was given to the potential. The box was 2×3×1 cells, with 312 sites and a width of 8.1 Å. All energies are differences at one charge. In P1 the cell's 44 H sites are of 44 kinds, with 1795 distinct hops of up to 6.5 Å. The shortest, and any others needed to join the sites, were calculated, 62 in all. A longer hop, or a way through another element's sites, can be easier, so the barriers below are upper bounds in that respect.

For each hop both ends were relaxed, and a band of seven images between them was relaxed with its highest image climbing to the saddle, until no nudged force was over 0.03 eV/Å. Each band follows, with the moving ion's fractional coordinates. Energies are measured from the lowest point of all the bands, which is the vacancy's lowest form and can lie between two sites. A band can settle on a ridge or fail to converge, so those that failed, and those within 0.25 eV of the highest crossing, were tried twice more from other starts. The lowest is kept.

In hops 4, 12, 13, 15, 16 and 17 the ends merged: once they were relaxed, no atom differed by 0.5 Å between them. There is then no real hop, since the two sites share one split vacancy, and such a pair counts as joined.

Hop 1 takes the ion from the site of atom 29 in cell [1 0 0] to that of atom 23. At the highest image its neighbours are H at 2.91, H at 2.98, H at 2.99, H at 3.00, H at 3.08, H at 3.09 Å. The tries that converged had saddles at 1.839 and 1.840 eV.

| Path (Å) | x | y | z | Energy (eV) |
| --- | --- | --- | --- | --- |
| 0.00 | 1.011 | 0.367 | 0.376 | 1.839 |
| 0.13 | 1.002 | 0.371 | 0.376 | 1.834 |
| 0.26 | 0.993 | 0.389 | 0.378 | 1.834 |
| 0.39 | 0.977 | 0.401 | 0.379 | 1.833 |
| 0.52 | 0.959 | 0.403 | 0.379 | 1.832 |
| 0.66 | 0.946 | 0.387 | 0.376 | 1.829 |
| 0.81 | 0.936 | 0.367 | 0.373 | 1.827 |
| 0.96 | 0.926 | 0.347 | 0.370 | 1.827 |
| 1.11 | 0.914 | 0.331 | 0.368 | 1.830 |

Hop 2 takes the ion from the site of atom 14 in cell [0 0 0] to that of atom 9. At the highest image its neighbours are H at 2.90, H at 2.97, H at 3.00, H at 3.01, H at 3.06, H at 3.09 Å. The tries that converged had saddles at 1.836 and 1.845 eV.

| Path (Å) | x | y | z | Energy (eV) |
| --- | --- | --- | --- | --- |
| 0.00 | 0.391 | 0.839 | 0.333 | 1.836 |
| 0.12 | 0.400 | 0.838 | 0.332 | 1.832 |
| 0.23 | 0.415 | 0.838 | 0.331 | 1.830 |
| 0.33 | 0.430 | 0.838 | 0.329 | 1.829 |
| 0.43 | 0.443 | 0.837 | 0.328 | 1.828 |
| 0.53 | 0.457 | 0.835 | 0.327 | 1.828 |
| 0.63 | 0.470 | 0.830 | 0.326 | 1.828 |
| 0.74 | 0.484 | 0.824 | 0.325 | 1.830 |
| 0.85 | 0.493 | 0.822 | 0.324 | 1.834 |

Hop 3 takes the ion from the site of atom 15 in cell [0 0 0] to that of atom 10. At the highest image its neighbours are H at 2.92, H at 2.98, H at 2.99, H at 3.04, H at 3.04, H at 3.09 Å. The tries that converged had saddles at 1.835 and 1.834 eV.

| Path (Å) | x | y | z | Energy (eV) |
| --- | --- | --- | --- | --- |
| 0.00 | 0.018 | 0.375 | 0.544 | 1.831 |
| 0.13 | 0.035 | 0.385 | 0.543 | 1.827 |
| 0.25 | 0.059 | 0.394 | 0.542 | 1.826 |
| 0.37 | 0.081 | 0.403 | 0.541 | 1.826 |
| 0.49 | 0.099 | 0.415 | 0.540 | 1.827 |
| 0.60 | 0.107 | 0.432 | 0.540 | 1.827 |
| 0.71 | 0.104 | 0.450 | 0.540 | 1.828 |
| 0.83 | 0.095 | 0.469 | 0.540 | 1.830 |
| 0.94 | 0.096 | 0.480 | 0.540 | 1.834 |

Hop 5 takes the ion from the site of atom 18 in cell [1 0 0] to that of atom 11. At the highest image its neighbours are H at 2.94, H at 2.96, H at 2.99, H at 3.02, H at 3.04, H at 3.11 Å. The tries that converged had saddles at 1.831 and 1.834 eV.

| Path (Å) | x | y | z | Energy (eV) |
| --- | --- | --- | --- | --- |
| 0.00 | 1.059 | 0.424 | 0.457 | 1.831 |
| 0.11 | 1.051 | 0.428 | 0.457 | 1.827 |
| 0.23 | 1.045 | 0.446 | 0.457 | 1.827 |
| 0.34 | 1.033 | 0.454 | 0.458 | 1.827 |
| 0.47 | 1.014 | 0.437 | 0.457 | 1.826 |
| 0.60 | 0.997 | 0.410 | 0.457 | 1.825 |
| 0.74 | 0.979 | 0.382 | 0.457 | 1.825 |
| 0.89 | 0.960 | 0.354 | 0.456 | 1.826 |
| 1.04 | 0.942 | 0.333 | 0.456 | 1.831 |

Hop 6 takes the ion from the site of atom 42 in cell [0 0 0] to that of atom 19. At the highest image its neighbours are H at 2.92, H at 2.92, H at 2.97, H at 2.97, H at 3.06, H at 3.09 Å. The tries that converged had saddles at 1.837 and 1.839 eV.

| Path (Å) | x | y | z | Energy (eV) |
| --- | --- | --- | --- | --- |
| 0.00 | 0.147 | 0.526 | 0.624 | 1.837 |
| 0.12 | 0.128 | 0.529 | 0.624 | 1.833 |
| 0.25 | 0.103 | 0.541 | 0.623 | 1.834 |
| 0.38 | 0.075 | 0.545 | 0.622 | 1.834 |
| 0.53 | 0.056 | 0.532 | 0.623 | 1.834 |
| 0.68 | 0.065 | 0.505 | 0.625 | 1.832 |
| 0.84 | 0.081 | 0.478 | 0.627 | 1.831 |
| 0.99 | 0.099 | 0.451 | 0.629 | 1.831 |
| 1.15 | 0.110 | 0.426 | 0.631 | 1.834 |

Hop 7 takes the ion from the site of atom 39 in cell [0 0 0] to that of atom 20. At the highest image its neighbours are H at 2.97, H at 3.03, H at 3.04, H at 3.04, H at 3.06, H at 3.10 Å. The tries that converged had saddles at 1.838 and 1.834 eV.

| Path (Å) | x | y | z | Energy (eV) |
| --- | --- | --- | --- | --- |
| 0.00 | 0.428 | 0.895 | 0.416 | 1.834 |
| 0.20 | 0.456 | 0.869 | 0.416 | 1.827 |
| 0.41 | 0.488 | 0.834 | 0.418 | 1.827 |
| 0.60 | 0.517 | 0.801 | 0.419 | 1.828 |
| 0.78 | 0.541 | 0.770 | 0.421 | 1.832 |
| 0.95 | 0.553 | 0.767 | 0.419 | 1.831 |
| 1.11 | 0.548 | 0.782 | 0.416 | 1.830 |
| 1.28 | 0.531 | 0.808 | 0.413 | 1.829 |
| 1.45 | 0.527 | 0.818 | 0.411 | 1.834 |

Hop 8 takes the ion from the site of atom 17 in cell [0 −1 0] to that of atom 12. At the highest image its neighbours are H at 2.90, H at 2.92, H at 3.05, H at 3.09, H at 3.10, H at 3.16 Å. The tries that converged had saddles at 1.839 and 1.836 eV.

| Path (Å) | x | y | z | Energy (eV) |
| --- | --- | --- | --- | --- |
| 0.00 | 0.625 | -0.108 | 0.582 | 1.835 |
| 0.19 | 0.612 | -0.107 | 0.584 | 1.829 |
| 0.39 | 0.596 | -0.121 | 0.588 | 1.828 |
| 0.58 | 0.587 | -0.140 | 0.591 | 1.830 |
| 0.76 | 0.571 | -0.123 | 0.594 | 1.832 |
| 0.94 | 0.559 | -0.090 | 0.593 | 1.831 |
| 1.13 | 0.564 | -0.062 | 0.590 | 1.829 |
| 1.33 | 0.566 | -0.026 | 0.588 | 1.830 |
| 1.53 | 0.562 | -0.001 | 0.587 | 1.836 |

Hop 9 takes the ion from the site of atom 16 in cell [0 0 0] to that of atom 13. At the highest image its neighbours are H at 2.95, H at 2.98, H at 3.00, H at 3.05, H at 3.06, H at 3.08 Å. The tries that converged had saddles at 1.834 and 1.835 eV.

| Path (Å) | x | y | z | Energy (eV) |
| --- | --- | --- | --- | --- |
| 0.00 | 0.578 | 0.848 | 0.497 | 1.834 |
| 0.12 | 0.569 | 0.855 | 0.498 | 1.829 |
| 0.24 | 0.552 | 0.864 | 0.498 | 1.826 |
| 0.35 | 0.536 | 0.874 | 0.498 | 1.825 |
| 0.46 | 0.521 | 0.886 | 0.498 | 1.824 |
| 0.57 | 0.507 | 0.902 | 0.499 | 1.824 |
| 0.68 | 0.494 | 0.919 | 0.500 | 1.825 |
| 0.81 | 0.481 | 0.938 | 0.501 | 1.826 |
| 0.94 | 0.470 | 0.949 | 0.501 | 1.831 |

Hop 10 takes the ion from the site of atom 37 in cell [1 0 0] to that of atom 26. At the highest image its neighbours are H at 2.93, H at 2.96, H at 3.06, H at 3.07, H at 3.11, H at 3.11 Å. The tries that converged had saddles at 1.834 and 1.834 eV.

| Path (Å) | x | y | z | Energy (eV) |
| --- | --- | --- | --- | --- |
| 0.00 | 0.982 | 0.295 | 0.290 | 1.834 |
| 0.12 | 0.964 | 0.302 | 0.290 | 1.830 |
| 0.25 | 0.939 | 0.315 | 0.290 | 1.829 |
| 0.37 | 0.916 | 0.328 | 0.291 | 1.829 |
| 0.49 | 0.894 | 0.334 | 0.290 | 1.829 |
| 0.60 | 0.880 | 0.332 | 0.288 | 1.829 |
| 0.72 | 0.878 | 0.322 | 0.286 | 1.829 |
| 0.83 | 0.881 | 0.309 | 0.284 | 1.829 |
| 0.94 | 0.879 | 0.303 | 0.282 | 1.832 |

Hop 11 takes the ion from the site of atom 36 in cell [0 0 0] to that of atom 25. At the highest image its neighbours are H at 2.93, H at 2.95, H at 3.00, H at 3.03, H at 3.04, H at 3.09 Å. The tries that converged had saddles at 1.834 and 1.835 eV.

| Path (Å) | x | y | z | Energy (eV) |
| --- | --- | --- | --- | --- |
| 0.00 | 0.194 | 0.463 | 0.716 | 1.832 |
| 0.10 | 0.190 | 0.475 | 0.715 | 1.829 |
| 0.20 | 0.183 | 0.490 | 0.714 | 1.828 |
| 0.30 | 0.178 | 0.505 | 0.714 | 1.828 |
| 0.39 | 0.179 | 0.519 | 0.713 | 1.828 |
| 0.49 | 0.186 | 0.532 | 0.712 | 1.828 |
| 0.59 | 0.197 | 0.544 | 0.711 | 1.829 |
| 0.69 | 0.209 | 0.555 | 0.710 | 1.830 |
| 0.80 | 0.216 | 0.564 | 0.709 | 1.834 |

Hop 14 takes the ion from the site of atom 41 in cell [0 0 0] to that of atom 33. At the highest image its neighbours are H at 2.68, H at 2.88, H at 3.01, H at 3.03, H at 3.07, H at 3.10 Å. The tries that converged had saddles at 1.826 and 1.823 eV.

| Path (Å) | x | y | z | Energy (eV) |
| --- | --- | --- | --- | --- |
| 0.00 | 0.958 | 0.205 | 0.203 | 1.822 |
| 0.16 | 0.941 | 0.210 | 0.202 | 1.816 |
| 0.31 | 0.915 | 0.211 | 0.199 | 1.815 |
| 0.46 | 0.889 | 0.211 | 0.197 | 1.816 |
| 0.58 | 0.866 | 0.209 | 0.195 | 1.818 |
| 0.71 | 0.852 | 0.222 | 0.195 | 1.818 |
| 0.84 | 0.849 | 0.240 | 0.196 | 1.817 |
| 0.98 | 0.858 | 0.255 | 0.199 | 1.818 |
| 1.12 | 0.852 | 0.263 | 0.199 | 1.823 |

Hop 18 takes the ion from the site of atom 44 in cell [0 −1 0] to that of atom 4. At the highest image its neighbours are Si at 1.53, H at 2.53, H at 2.53, Mo at 2.56, H at 2.65, H at 2.80 Å. The tries that converged had saddles at 0.684, 0.682 and 0.681 eV.

| Path (Å) | x | y | z | Energy (eV) |
| --- | --- | --- | --- | --- |
| 0.00 | 0.305 | -0.414 | 0.869 | 0.138 |
| 0.53 | 0.305 | -0.359 | 0.871 | 0.173 |
| 1.07 | 0.307 | -0.256 | 0.878 | 0.433 |
| 1.60 | 0.310 | -0.165 | 0.886 | 0.681 |
| 1.97 | 0.312 | -0.106 | 0.893 | 0.501 |
| 2.35 | 0.314 | -0.038 | 0.899 | 0.246 |
| 2.75 | 0.315 | 0.049 | 0.901 | 0.140 |
| 3.14 | 0.315 | 0.138 | 0.901 | 0.035 |
| 3.53 | 0.316 | 0.165 | 0.901 | 0.025 |

Hop 19 takes the ion from the site of atom 43 in cell [0 0 0] to that of atom 5. At the highest image its neighbours are Si at 1.53, H at 2.53, H at 2.53, Mo at 2.55, H at 2.64, H at 2.66 Å. The tries that converged had saddles at 0.688, 0.684 and 0.684 eV.

| Path (Å) | x | y | z | Energy (eV) |
| --- | --- | --- | --- | --- |
| 0.00 | 0.896 | 0.203 | 0.129 | 0.140 |
| 0.49 | 0.898 | 0.204 | 0.129 | 0.126 |
| 0.97 | 0.896 | 0.286 | 0.125 | 0.227 |
| 1.44 | 0.894 | 0.369 | 0.119 | 0.488 |
| 1.89 | 0.892 | 0.438 | 0.112 | 0.684 |
| 2.35 | 0.889 | 0.505 | 0.104 | 0.435 |
| 2.81 | 0.887 | 0.587 | 0.098 | 0.196 |
| 3.28 | 0.887 | 0.695 | 0.097 | 0.074 |
| 3.76 | 0.886 | 0.756 | 0.097 | 0.033 |

Hop 20 takes the ion from the site of atom 44 in cell [1 0 0] to that of atom 7. At the highest image its neighbours are Si at 1.53, Mo at 2.53, H at 2.53, H at 2.54, H at 2.55, H at 2.78 Å. The tries that converged had saddles at 0.722, 0.721 and 0.722 eV.

| Path (Å) | x | y | z | Energy (eV) |
| --- | --- | --- | --- | --- |
| 0.00 | 1.291 | 0.569 | 0.869 | 0.142 |
| 0.40 | 1.294 | 0.570 | 0.869 | 0.127 |
| 0.79 | 1.237 | 0.571 | 0.870 | 0.158 |
| 1.17 | 1.161 | 0.574 | 0.874 | 0.301 |
| 1.55 | 1.092 | 0.576 | 0.880 | 0.546 |
| 1.94 | 1.032 | 0.580 | 0.886 | 0.721 |
| 2.50 | 0.955 | 0.584 | 0.896 | 0.378 |
| 3.06 | 0.842 | 0.586 | 0.900 | 0.132 |
| 3.64 | 0.745 | 0.585 | 0.901 | 0.024 |

Hop 21 takes the ion from the site of atom 43 in cell [0 0 0] to that of atom 8. At the highest image its neighbours are Si at 1.53, H at 2.52, Mo at 2.52, H at 2.54, H at 2.55, H at 2.82 Å. The tries that converged had saddles at 0.725, 0.726 and 0.725 eV.

| Path (Å) | x | y | z | Energy (eV) |
| --- | --- | --- | --- | --- |
| 0.00 | 0.883 | 0.186 | 0.129 | 0.140 |
| 0.48 | 0.872 | 0.187 | 0.129 | 0.128 |
| 0.95 | 0.780 | 0.187 | 0.125 | 0.237 |
| 1.41 | 0.689 | 0.184 | 0.119 | 0.507 |
| 1.86 | 0.614 | 0.181 | 0.112 | 0.725 |
| 2.30 | 0.547 | 0.177 | 0.104 | 0.470 |
| 2.75 | 0.468 | 0.175 | 0.098 | 0.215 |
| 3.19 | 0.369 | 0.174 | 0.097 | 0.070 |
| 3.65 | 0.317 | 0.173 | 0.097 | 0.033 |

Hop 22 takes the ion from the site of atom 43 in cell [−1 0 0] to that of atom 8. At the highest image its neighbours are Si at 1.53, Mo at 2.53, H at 2.55, H at 2.55, H at 2.67, H at 2.69 Å. The tries that converged had saddles at 0.728, 0.724 and 0.724 eV.

| Path (Å) | x | y | z | Energy (eV) |
| --- | --- | --- | --- | --- |
| 0.00 | -0.089 | 0.185 | 0.129 | 0.140 |
| 0.51 | -0.090 | 0.186 | 0.129 | 0.126 |
| 1.00 | 0.000 | 0.184 | 0.126 | 0.217 |
| 1.48 | 0.092 | 0.182 | 0.120 | 0.487 |
| 1.95 | 0.166 | 0.179 | 0.112 | 0.724 |
| 2.41 | 0.229 | 0.175 | 0.104 | 0.463 |
| 2.86 | 0.306 | 0.173 | 0.098 | 0.205 |
| 3.30 | 0.404 | 0.173 | 0.097 | 0.065 |
| 3.73 | 0.454 | 0.173 | 0.097 | 0.030 |

Hop 23 takes the ion from the site of atom 44 in cell [0 0 0] to that of atom 7. At the highest image its neighbours are Si at 1.53, H at 2.47, Mo at 2.52, H at 2.55, H at 2.55, H at 2.78 Å. The tries that converged had saddles at 0.724, 0.724 and 0.723 eV.

| Path (Å) | x | y | z | Energy (eV) |
| --- | --- | --- | --- | --- |
| 0.00 | 0.320 | 0.569 | 0.869 | 0.141 |
| 0.50 | 0.319 | 0.567 | 0.869 | 0.127 |
| 0.98 | 0.410 | 0.568 | 0.872 | 0.217 |
| 1.46 | 0.506 | 0.571 | 0.878 | 0.487 |
| 1.93 | 0.586 | 0.575 | 0.886 | 0.723 |
| 2.39 | 0.655 | 0.579 | 0.894 | 0.461 |
| 2.84 | 0.736 | 0.582 | 0.900 | 0.205 |
| 3.28 | 0.835 | 0.582 | 0.901 | 0.061 |
| 3.72 | 0.884 | 0.584 | 0.901 | 0.026 |

Hop 24 takes the ion from the site of atom 43 in cell [0 1 0] to that of atom 5. At the highest image its neighbours are Si at 1.53, H at 2.50, H at 2.53, H at 2.53, Mo at 2.56, H at 2.78 Å. The tries that converged had saddles at 0.686, 0.685 and 0.686 eV.

| Path (Å) | x | y | z | Energy (eV) |
| --- | --- | --- | --- | --- |
| 0.00 | 0.896 | 1.170 | 0.129 | 0.140 |
| 0.46 | 0.895 | 1.159 | 0.129 | 0.129 |
| 0.91 | 0.894 | 1.077 | 0.125 | 0.242 |
| 1.35 | 0.892 | 0.995 | 0.119 | 0.495 |
| 1.78 | 0.890 | 0.923 | 0.112 | 0.685 |
| 2.25 | 0.887 | 0.846 | 0.104 | 0.433 |
| 2.73 | 0.885 | 0.753 | 0.098 | 0.194 |
| 3.21 | 0.884 | 0.643 | 0.097 | 0.068 |
| 3.69 | 0.886 | 0.590 | 0.097 | 0.035 |

Hop 25 takes the ion from the site of atom 44 in cell [0 0 0] to that of atom 4. At the highest image its neighbours are Si at 1.53, H at 2.51, H at 2.53, H at 2.54, Mo at 2.56, H at 2.64 Å. The tries that converged had saddles at 0.684, 0.683 and 0.682 eV.

| Path (Å) | x | y | z | Energy (eV) |
| --- | --- | --- | --- | --- |
| 0.00 | 0.306 | 0.551 | 0.869 | 0.137 |
| 0.42 | 0.306 | 0.529 | 0.870 | 0.138 |
| 0.83 | 0.307 | 0.457 | 0.874 | 0.263 |
| 1.25 | 0.308 | 0.384 | 0.879 | 0.508 |
| 1.66 | 0.311 | 0.321 | 0.886 | 0.682 |
| 2.12 | 0.314 | 0.254 | 0.894 | 0.438 |
| 2.58 | 0.316 | 0.171 | 0.900 | 0.196 |
| 3.05 | 0.316 | 0.063 | 0.901 | 0.071 |
| 3.52 | 0.316 | 0.001 | 0.901 | 0.023 |

Hop 26 takes the ion from the site of atom 44 in cell [0 0 0] to that of atom 32. At the highest image its neighbours are H at 1.36, Si at 1.53, H at 2.47, H at 2.47, H at 2.47, H at 2.48 Å. The tries that converged had saddles at 1.953 and 1.953 eV.

| Path (Å) | x | y | z | Energy (eV) |
| --- | --- | --- | --- | --- |
| 0.00 | 0.305 | 0.567 | 0.868 | 1.818 |
| 0.54 | 0.305 | 0.567 | 0.868 | 1.817 |
| 1.08 | 0.305 | 0.568 | 0.868 | 1.862 |
| 1.61 | 0.306 | 0.569 | 0.867 | 1.953 |
| 2.36 | 0.303 | 0.566 | 0.857 | 0.180 |
| 3.11 | 0.309 | 0.566 | 0.846 | 0.038 |
| 3.86 | 0.330 | 0.547 | 0.832 | 0.023 |
| 4.61 | 0.316 | 0.510 | 0.818 | 0.015 |
| 5.37 | 0.240 | 0.482 | 0.804 | 0.023 |

Hop 27 takes the ion from the site of atom 7 in cell [0 −1 0] to that of atom 6. At the highest image its neighbours are Si at 1.76, Mo at 1.80, H at 2.10, Mo at 2.31, H at 2.32, Si at 2.77 Å. The tries that converged had saddles at 0.526, 0.526 and 0.515 eV.

| Path (Å) | x | y | z | Energy (eV) |
| --- | --- | --- | --- | --- |
| 0.00 | 0.818 | -0.404 | 0.902 | 0.163 |
| 0.71 | 0.805 | -0.405 | 0.902 | 0.137 |
| 1.40 | 0.889 | -0.318 | 0.903 | 0.242 |
| 2.07 | 0.971 | -0.197 | 0.910 | 0.515 |
| 2.71 | 1.003 | -0.123 | 0.917 | 0.473 |
| 3.36 | 0.906 | -0.018 | 0.923 | 0.425 |
| 3.99 | 0.840 | 0.079 | 0.933 | 0.188 |
| 4.62 | 0.832 | 0.103 | 0.944 | 0.121 |
| 5.24 | 0.831 | 0.104 | 0.944 | 0.140 |

Hop 28 takes the ion from the site of atom 8 in cell [0 0 0] to that of atom 3. At the highest image its neighbours are Si at 1.77, Mo at 1.81, H at 2.07, Mo at 2.26, H at 2.33, Si at 2.81 Å. The tries that converged had saddles at 0.521 and 0.519 eV.

| Path (Å) | x | y | z | Energy (eV) |
| --- | --- | --- | --- | --- |
| 0.00 | 0.385 | 0.187 | 0.096 | 0.161 |
| 0.63 | 0.395 | 0.195 | 0.096 | 0.139 |
| 1.24 | 0.469 | 0.292 | 0.094 | 0.304 |
| 1.84 | 0.540 | 0.391 | 0.087 | 0.519 |
| 2.36 | 0.551 | 0.464 | 0.080 | 0.478 |
| 2.89 | 0.468 | 0.546 | 0.076 | 0.440 |
| 3.42 | 0.396 | 0.619 | 0.068 | 0.237 |
| 3.96 | 0.373 | 0.652 | 0.056 | 0.130 |
| 4.52 | 0.372 | 0.654 | 0.054 | 0.139 |

Hop 29 takes the ion from the site of atom 5 in cell [−1 0 0] to that of atom 3. At the highest image its neighbours are Si at 1.79, Mo at 1.81, H at 2.05, Mo at 2.24, H at 2.34, Si at 2.80 Å.

| Path (Å) | x | y | z | Energy (eV) |
| --- | --- | --- | --- | --- |
| 0.00 | -0.100 | 0.673 | 0.096 | 0.156 |
| 0.46 | -0.053 | 0.712 | 0.095 | 0.182 |
| 0.93 | 0.032 | 0.764 | 0.092 | 0.384 |
| 1.40 | 0.109 | 0.816 | 0.086 | 0.533 |
| 1.87 | 0.182 | 0.829 | 0.080 | 0.491 |
| 2.32 | 0.253 | 0.761 | 0.076 | 0.459 |
| 2.77 | 0.316 | 0.696 | 0.070 | 0.297 |
| 3.23 | 0.366 | 0.660 | 0.061 | 0.166 |
| 3.70 | 0.371 | 0.652 | 0.054 | 0.140 |

Hop 30 takes the ion from the site of atom 6 in cell [−1 0 0] to that of atom 4. At the highest image its neighbours are Si at 1.78, Mo at 1.81, H at 2.04, Mo at 2.23, H at 2.34, H at 2.78 Å.

| Path (Å) | x | y | z | Energy (eV) |
| --- | --- | --- | --- | --- |
| 0.00 | -0.169 | 0.104 | 0.944 | 0.138 |
| 0.47 | -0.166 | 0.099 | 0.938 | 0.155 |
| 0.92 | -0.123 | 0.071 | 0.929 | 0.268 |
| 1.38 | -0.059 | 0.008 | 0.922 | 0.443 |
| 1.83 | 0.013 | -0.061 | 0.918 | 0.490 |
| 2.29 | 0.094 | -0.062 | 0.912 | 0.531 |
| 2.80 | 0.175 | -0.004 | 0.906 | 0.370 |
| 3.30 | 0.268 | 0.051 | 0.903 | 0.165 |
| 3.80 | 0.305 | 0.084 | 0.902 | 0.160 |

Hop 31 takes the ion from the site of atom 5 in cell [0 0 0] to that of atom 3. At the highest image its neighbours are Si at 1.77, Mo at 1.80, H at 2.07, Mo at 2.26, H at 2.33, H at 2.70 Å. The tries that converged had saddles at 0.530 and 0.530 eV.

| Path (Å) | x | y | z | Energy (eV) |
| --- | --- | --- | --- | --- |
| 0.00 | 0.875 | 0.671 | 0.096 | 0.155 |
| 0.48 | 0.836 | 0.716 | 0.095 | 0.174 |
| 0.96 | 0.744 | 0.765 | 0.092 | 0.374 |
| 1.43 | 0.663 | 0.819 | 0.087 | 0.530 |
| 1.91 | 0.579 | 0.826 | 0.080 | 0.486 |
| 2.39 | 0.498 | 0.751 | 0.076 | 0.443 |
| 2.89 | 0.423 | 0.684 | 0.069 | 0.257 |
| 3.38 | 0.375 | 0.656 | 0.058 | 0.146 |
| 3.89 | 0.370 | 0.652 | 0.054 | 0.142 |

Hop 32 takes the ion from the site of atom 8 in cell [0 1 0] to that of atom 3. At the highest image its neighbours are Si at 1.77, Mo at 1.80, H at 2.09, Mo at 2.29, H at 2.32, H at 2.72 Å. The tries that converged had saddles at 0.516 and 0.524 eV.

| Path (Å) | x | y | z | Energy (eV) |
| --- | --- | --- | --- | --- |
| 0.00 | 0.383 | 1.157 | 0.096 | 0.155 |
| 0.69 | 0.369 | 1.166 | 0.096 | 0.138 |
| 1.37 | 0.455 | 1.072 | 0.094 | 0.247 |
| 2.06 | 0.533 | 0.950 | 0.088 | 0.516 |
| 2.65 | 0.560 | 0.877 | 0.081 | 0.472 |
| 3.27 | 0.463 | 0.778 | 0.075 | 0.426 |
| 3.89 | 0.388 | 0.684 | 0.066 | 0.196 |
| 4.51 | 0.371 | 0.654 | 0.054 | 0.121 |
| 5.13 | 0.370 | 0.652 | 0.054 | 0.139 |

Hop 33 takes the ion from the site of atom 6 in cell [0 0 0] to that of atom 4. At the highest image its neighbours are Si at 1.78, Mo at 1.80, H at 2.07, Mo at 2.27, H at 2.33, H at 2.61 Å. The tries that converged had saddles at 0.531, 0.526 and 0.530 eV.

| Path (Å) | x | y | z | Energy (eV) |
| --- | --- | --- | --- | --- |
| 0.00 | 0.831 | 0.104 | 0.944 | 0.137 |
| 0.53 | 0.826 | 0.105 | 0.941 | 0.134 |
| 1.06 | 0.783 | 0.121 | 0.930 | 0.243 |
| 1.58 | 0.704 | 0.186 | 0.922 | 0.439 |
| 2.09 | 0.620 | 0.261 | 0.918 | 0.481 |
| 2.58 | 0.540 | 0.237 | 0.911 | 0.526 |
| 3.12 | 0.445 | 0.171 | 0.905 | 0.330 |
| 3.65 | 0.345 | 0.108 | 0.902 | 0.146 |
| 4.19 | 0.327 | 0.081 | 0.902 | 0.155 |

Hop 34 takes the ion from the site of atom 7 in cell [0 0 0] to that of atom 6. At the highest image its neighbours are Si at 1.77, Mo at 1.80, H at 2.08, Mo at 2.27, H at 2.32, H at 2.59 Å.

| Path (Å) | x | y | z | Energy (eV) |
| --- | --- | --- | --- | --- |
| 0.00 | 0.816 | 0.568 | 0.902 | 0.155 |
| 0.53 | 0.779 | 0.543 | 0.902 | 0.157 |
| 1.04 | 0.724 | 0.451 | 0.905 | 0.346 |
| 1.54 | 0.666 | 0.368 | 0.911 | 0.520 |
| 2.07 | 0.649 | 0.294 | 0.918 | 0.478 |
| 2.60 | 0.734 | 0.212 | 0.922 | 0.440 |
| 3.14 | 0.807 | 0.137 | 0.930 | 0.234 |
| 3.70 | 0.830 | 0.105 | 0.943 | 0.128 |
| 4.26 | 0.832 | 0.102 | 0.944 | 0.140 |

Hop 35 takes the ion from the site of atom 30 in cell [0 0 0] to that of atom 7. At the highest image its neighbours are Mo at 1.74, Si at 2.04, Si at 2.04, H at 2.13, H at 2.41, H at 2.41 Å. The tries that converged had saddles at 1.934 and 2.000 eV.

| Path (Å) | x | y | z | Energy (eV) |
| --- | --- | --- | --- | --- |
| 0.00 | 0.775 | 0.118 | 0.851 | 0.140 |
| 1.04 | 0.791 | 0.219 | 0.851 | 0.133 |
| 2.08 | 0.797 | 0.326 | 0.854 | 0.236 |
| 3.12 | 0.805 | 0.458 | 0.869 | 0.565 |
| 4.14 | 0.811 | 0.537 | 0.887 | 0.462 |
| 5.15 | 0.816 | 0.622 | 0.899 | 0.430 |
| 6.18 | 0.816 | 0.600 | 0.901 | 1.934 |
| 7.06 | 0.816 | 0.585 | 0.901 | 1.840 |
| 7.95 | 0.816 | 0.584 | 0.902 | 1.840 |

Hop 36 takes the ion from the site of atom 43 in cell [0 1 0] to that of atom 27. At the highest image its neighbours are H at 1.35, Si at 1.53, H at 2.37, H at 2.38, H at 2.59, H at 2.59 Å. The tries that converged had saddles at 2.030 and 2.029 eV.

| Path (Å) | x | y | z | Energy (eV) |
| --- | --- | --- | --- | --- |
| 0.00 | 0.897 | 1.186 | 0.130 | 1.840 |
| 0.69 | 0.896 | 1.185 | 0.130 | 1.838 |
| 1.37 | 0.896 | 1.185 | 0.129 | 1.880 |
| 2.04 | 0.860 | 1.147 | 0.130 | 2.029 |
| 2.94 | 0.838 | 1.124 | 0.142 | 0.165 |
| 3.84 | 0.756 | 1.034 | 0.155 | 0.074 |
| 4.74 | 0.660 | 0.926 | 0.157 | 0.043 |
| 5.65 | 0.572 | 0.827 | 0.153 | 0.026 |
| 6.56 | 0.474 | 0.742 | 0.151 | 0.034 |

Hop 37 takes the ion from the site of atom 43 in cell [0 0 0] to that of atom 33. At the highest image its neighbours are H at 1.34, Si at 1.54, H at 2.48, H at 2.48, H at 2.49, H at 2.49 Å. The tries that converged had saddles at 1.954 and 1.951 eV.

| Path (Å) | x | y | z | Energy (eV) |
| --- | --- | --- | --- | --- |
| 0.00 | 0.897 | 0.187 | 0.130 | 1.820 |
| 0.55 | 0.897 | 0.188 | 0.130 | 1.815 |
| 1.09 | 0.897 | 0.188 | 0.130 | 1.862 |
| 1.64 | 0.899 | 0.190 | 0.131 | 1.951 |
| 2.40 | 0.905 | 0.197 | 0.142 | 0.159 |
| 3.16 | 0.902 | 0.230 | 0.153 | 0.034 |
| 3.93 | 0.897 | 0.248 | 0.167 | 0.023 |
| 4.71 | 0.855 | 0.280 | 0.182 | 0.015 |
| 5.48 | 0.835 | 0.276 | 0.196 | 0.033 |

Hop 38 takes the ion from the site of atom 43 in cell [−1 0 0] to that of atom 35. At the highest image its neighbours are H at 1.35, Si at 1.53, H at 2.37, H at 2.38, H at 2.60, H at 2.60 Å. The tries that converged had saddles at 2.031 and 2.034 eV.

| Path (Å) | x | y | z | Energy (eV) |
| --- | --- | --- | --- | --- |
| 0.00 | -0.102 | 0.188 | 0.130 | 1.844 |
| 0.71 | -0.101 | 0.189 | 0.130 | 1.837 |
| 1.41 | -0.102 | 0.189 | 0.129 | 1.879 |
| 2.09 | -0.064 | 0.227 | 0.130 | 2.031 |
| 2.96 | -0.028 | 0.259 | 0.141 | 0.172 |
| 3.82 | 0.069 | 0.338 | 0.154 | 0.073 |
| 4.69 | 0.171 | 0.449 | 0.158 | 0.040 |
| 5.56 | 0.249 | 0.552 | 0.158 | 0.022 |
| 6.43 | 0.333 | 0.643 | 0.158 | 0.030 |

Hop 39 takes the ion from the site of atom 44 in cell [0 0 0] to that of atom 30. At the highest image its neighbours are H at 1.36, Si at 1.53, H at 2.39, H at 2.39, H at 2.57, H at 2.57 Å. The tries that converged had saddles at 2.028 and 2.021 eV.

| Path (Å) | x | y | z | Energy (eV) |
| --- | --- | --- | --- | --- |
| 0.00 | 0.306 | 0.568 | 0.868 | 1.839 |
| 1.00 | 0.307 | 0.567 | 0.868 | 1.851 |
| 2.01 | 0.339 | 0.534 | 0.868 | 2.021 |
| 2.85 | 0.369 | 0.501 | 0.857 | 0.174 |
| 3.70 | 0.451 | 0.456 | 0.844 | 0.063 |
| 4.56 | 0.556 | 0.348 | 0.838 | 0.035 |
| 5.42 | 0.641 | 0.272 | 0.841 | 0.022 |
| 6.30 | 0.706 | 0.160 | 0.852 | 0.009 |
| 7.17 | 0.766 | 0.111 | 0.852 | 0.027 |

Hop 40 takes the ion from the site of atom 30 in cell [0 0 0] to that of atom 4. At the highest image its neighbours are Mo at 1.74, Si at 2.04, Si at 2.06, H at 2.09, H at 2.41, H at 2.42 Å.

| Path (Å) | x | y | z | Energy (eV) |
| --- | --- | --- | --- | --- |
| 0.00 | 0.769 | 0.111 | 0.851 | 0.139 |
| 1.18 | 0.605 | 0.072 | 0.854 | 0.155 |
| 2.36 | 0.487 | 0.062 | 0.860 | 0.342 |
| 3.54 | 0.370 | 0.072 | 0.878 | 0.601 |
| 4.73 | 0.339 | 0.079 | 0.897 | 0.200 |
| 5.91 | 0.300 | 0.082 | 0.901 | 1.936 |
| 6.52 | 0.313 | 0.083 | 0.901 | 1.863 |
| 7.13 | 0.319 | 0.084 | 0.901 | 1.831 |
| 7.75 | 0.317 | 0.084 | 0.902 | 1.841 |

Hop 41 takes the ion from the site of atom 27 in cell [0 0 0] to that of atom 5. At the highest image its neighbours are Mo at 1.74, Si at 2.04, Si at 2.06, H at 2.09, H at 2.41, H at 2.42 Å. The tries that converged had saddles at 1.935 and 1.934 eV.

| Path (Å) | x | y | z | Energy (eV) |
| --- | --- | --- | --- | --- |
| 0.00 | 0.473 | 0.748 | 0.152 | 0.140 |
| 1.17 | 0.599 | 0.701 | 0.144 | 0.158 |
| 2.33 | 0.717 | 0.695 | 0.137 | 0.354 |
| 3.51 | 0.832 | 0.685 | 0.120 | 0.591 |
| 4.68 | 0.863 | 0.677 | 0.101 | 0.207 |
| 5.86 | 0.903 | 0.675 | 0.097 | 1.934 |
| 6.47 | 0.889 | 0.675 | 0.097 | 1.862 |
| 7.09 | 0.884 | 0.674 | 0.097 | 1.830 |
| 7.71 | 0.885 | 0.673 | 0.096 | 1.840 |

Hop 42 takes the ion from the site of atom 40 in cell [0 0 0] to that of atom 36. At the highest image its neighbours are H at 0.91, H at 0.95, H at 2.62, H at 2.71, H at 2.81, H at 2.82 Å. The tries that converged had saddles at 2.261 and 2.257 eV.

| Path (Å) | x | y | z | Energy (eV) |
| --- | --- | --- | --- | --- |
| 0.00 | 0.279 | 0.619 | 0.790 | 1.836 |
| 0.54 | 0.233 | 0.583 | 0.780 | 1.835 |
| 1.08 | 0.222 | 0.542 | 0.770 | 1.856 |
| 1.61 | 0.227 | 0.540 | 0.763 | 1.962 |
| 2.14 | 0.223 | 0.542 | 0.755 | 2.257 |
| 2.67 | 0.222 | 0.541 | 0.747 | 1.952 |
| 3.20 | 0.213 | 0.539 | 0.739 | 1.843 |
| 3.75 | 0.191 | 0.498 | 0.730 | 1.822 |
| 4.30 | 0.185 | 0.446 | 0.719 | 1.822 |

Hop 43 takes the ion from the site of atom 27 in cell [0 −1 0] to that of atom 8. At the highest image its neighbours are Mo at 1.74, Si at 2.04, Si at 2.04, H at 2.16, H at 2.41, H at 2.41 Å. The tries that converged had saddles at 1.933 and 1.932 eV.

| Path (Å) | x | y | z | Energy (eV) |
| --- | --- | --- | --- | --- |
| 0.00 | 0.476 | -0.259 | 0.151 | 0.140 |
| 1.33 | 0.411 | -0.115 | 0.147 | 0.153 |
| 2.67 | 0.395 | 0.011 | 0.132 | 0.459 |
| 4.00 | 0.386 | 0.120 | 0.109 | 0.388 |
| 5.33 | 0.419 | 0.209 | 0.098 | 0.000 |
| 6.67 | 0.386 | 0.188 | 0.097 | 1.932 |
| 7.32 | 0.386 | 0.176 | 0.097 | 1.857 |
| 7.97 | 0.386 | 0.171 | 0.097 | 1.828 |
| 8.62 | 0.387 | 0.173 | 0.096 | 1.840 |

Hop 44 takes the ion from the site of atom 44 in cell [1 0 0] to that of atom 38. At the highest image its neighbours are H at 1.36, Si at 1.53, H at 2.37, H at 2.37, H at 2.60, H at 2.61 Å. The tries that converged had saddles at 2.038 and 2.043 eV.

| Path (Å) | x | y | z | Energy (eV) |
| --- | --- | --- | --- | --- |
| 0.00 | 1.303 | 0.569 | 0.868 | 1.850 |
| 0.71 | 1.303 | 0.571 | 0.868 | 1.837 |
| 1.42 | 1.304 | 0.571 | 0.869 | 1.876 |
| 2.14 | 1.267 | 0.610 | 0.868 | 2.038 |
| 2.99 | 1.234 | 0.635 | 0.857 | 0.176 |
| 3.85 | 1.154 | 0.717 | 0.844 | 0.076 |
| 4.71 | 1.048 | 0.821 | 0.840 | 0.041 |
| 5.57 | 0.942 | 0.906 | 0.840 | 0.019 |
| 6.42 | 0.823 | 0.982 | 0.837 | 0.022 |

Hop 45 takes the ion from the site of atom 13 in cell [0 0 0] to that of atom 10. At the highest image its neighbours are H at 0.93, H at 0.94, H at 2.67, H at 2.88, H at 2.91, H at 2.96 Å. The tries that converged had saddles at 2.256 and 2.255 eV.

| Path (Å) | x | y | z | Energy (eV) |
| --- | --- | --- | --- | --- |
| 0.00 | 0.453 | 0.960 | 0.502 | 1.832 |
| 0.51 | 0.366 | 0.898 | 0.503 | 1.830 |
| 1.02 | 0.313 | 0.815 | 0.507 | 1.840 |
| 1.53 | 0.303 | 0.731 | 0.512 | 1.858 |
| 2.03 | 0.295 | 0.682 | 0.516 | 1.967 |
| 2.53 | 0.246 | 0.644 | 0.520 | 2.255 |
| 3.18 | 0.193 | 0.600 | 0.525 | 1.906 |
| 3.84 | 0.113 | 0.568 | 0.530 | 1.835 |
| 4.52 | 0.106 | 0.492 | 0.538 | 1.835 |

Hop 46 takes the ion from the site of atom 7 in cell [−1 −1 0] to that of atom 4. At the highest image its neighbours are Si at 1.69, Mo at 1.84, H at 2.12, H at 2.28, Mo at 2.33, H at 2.75 Å. The tries that converged had saddles at 0.473, 0.475 and 0.477 eV.

| Path (Å) | x | y | z | Energy (eV) |
| --- | --- | --- | --- | --- |
| 0.00 | -0.202 | -0.417 | 0.901 | 0.138 |
| 0.48 | -0.163 | -0.402 | 0.901 | 0.135 |
| 0.96 | -0.091 | -0.329 | 0.903 | 0.250 |
| 1.45 | -0.020 | -0.243 | 0.906 | 0.428 |
| 1.95 | 0.053 | -0.167 | 0.912 | 0.439 |
| 2.42 | 0.120 | -0.101 | 0.908 | 0.473 |
| 2.95 | 0.206 | -0.025 | 0.903 | 0.317 |
| 3.49 | 0.295 | 0.049 | 0.901 | 0.145 |
| 4.04 | 0.318 | 0.103 | 0.901 | 0.140 |

Hop 47 takes the ion from the site of atom 41 in cell [0 1 0] to that of atom 31. At the highest image its neighbours are H at 0.92, H at 0.94, H at 2.70, H at 2.84, H at 2.86, H at 3.05 Å. The tries that converged had saddles at 2.246 and 2.248 eV.

| Path (Å) | x | y | z | Energy (eV) |
| --- | --- | --- | --- | --- |
| 0.00 | 0.971 | 1.187 | 0.206 | 1.823 |
| 0.51 | 0.901 | 1.106 | 0.209 | 1.822 |
| 1.02 | 0.797 | 1.066 | 0.211 | 1.831 |
| 1.52 | 0.710 | 1.040 | 0.215 | 1.848 |
| 2.03 | 0.671 | 1.021 | 0.218 | 1.954 |
| 2.54 | 0.630 | 0.981 | 0.222 | 2.246 |
| 3.17 | 0.583 | 0.925 | 0.227 | 1.900 |
| 3.82 | 0.551 | 0.851 | 0.232 | 1.824 |
| 4.48 | 0.477 | 0.789 | 0.237 | 1.824 |

Hop 48 takes the ion from the site of atom 8 in cell [1 0 0] to that of atom 5. At the highest image its neighbours are Si at 1.69, Mo at 1.85, H at 2.12, H at 2.28, Mo at 2.33, H at 2.85 Å. The tries that converged had saddles at 0.479, 0.480 and 0.475 eV.

| Path (Å) | x | y | z | Energy (eV) |
| --- | --- | --- | --- | --- |
| 0.00 | 1.402 | 0.170 | 0.097 | 0.141 |
| 0.48 | 1.365 | 0.189 | 0.097 | 0.138 |
| 0.96 | 1.293 | 0.261 | 0.096 | 0.257 |
| 1.44 | 1.222 | 0.342 | 0.092 | 0.433 |
| 1.93 | 1.152 | 0.411 | 0.086 | 0.443 |
| 2.40 | 1.085 | 0.481 | 0.090 | 0.475 |
| 2.94 | 0.999 | 0.561 | 0.095 | 0.320 |
| 3.46 | 0.913 | 0.639 | 0.097 | 0.148 |
| 3.97 | 0.885 | 0.692 | 0.097 | 0.139 |

Hop 49 takes the ion from the site of atom 17 in cell [−1 −1 0] to that of atom 15. At the highest image its neighbours are H at 0.93, H at 0.93, H at 2.90, H at 2.93, H at 2.95, H at 2.97 Å. The tries that converged had saddles at 2.254 and 2.253 eV.

| Path (Å) | x | y | z | Energy (eV) |
| --- | --- | --- | --- | --- |
| 0.00 | -0.363 | -0.115 | 0.581 | 1.835 |
| 0.66 | -0.274 | -0.021 | 0.576 | 1.830 |
| 1.32 | -0.206 | 0.076 | 0.572 | 1.842 |
| 1.98 | -0.196 | 0.155 | 0.568 | 1.906 |
| 2.65 | -0.144 | 0.208 | 0.563 | 2.253 |
| 3.15 | -0.102 | 0.249 | 0.559 | 1.963 |
| 3.65 | -0.061 | 0.264 | 0.555 | 1.850 |
| 4.16 | -0.001 | 0.297 | 0.550 | 1.831 |
| 4.67 | 0.005 | 0.356 | 0.544 | 1.836 |

Hop 50 takes the ion from the site of atom 2 in cell [0 −1 0] to that of atom 1. At the highest image its neighbours are Mo at 1.73, Mo at 1.73, Mo at 1.77, H at 2.21, Mo at 2.34, Mo at 2.77 Å. The tries that converged had saddles at 0.913 and 0.914 eV.

| Path (Å) | x | y | z | Energy (eV) |
| --- | --- | --- | --- | --- |
| 0.00 | 0.850 | -0.372 | 0.999 | 0.094 |
| 0.61 | 0.815 | -0.342 | 0.997 | 0.134 |
| 1.23 | 0.724 | -0.266 | 0.989 | 0.724 |
| 1.85 | 0.630 | -0.191 | 0.980 | 0.852 |
| 2.47 | 0.572 | -0.145 | 0.975 | 0.721 |
| 3.07 | 0.499 | -0.054 | 0.983 | 0.913 |
| 3.55 | 0.441 | 0.019 | 0.991 | 0.589 |
| 4.03 | 0.380 | 0.093 | 0.997 | 0.137 |
| 4.50 | 0.351 | 0.128 | 0.999 | 0.091 |

Hop 51 takes the ion from the site of atom 41 in cell [0 0 0] to that of atom 26. At the highest image its neighbours are H at 0.91, H at 0.95, H at 2.59, H at 2.63, H at 2.83, H at 2.87 Å. The tries that converged had saddles at 2.264 and 2.258 eV.

| Path (Å) | x | y | z | Energy (eV) |
| --- | --- | --- | --- | --- |
| 0.00 | 0.977 | 0.191 | 0.206 | 1.835 |
| 0.56 | 0.961 | 0.210 | 0.217 | 1.835 |
| 1.12 | 0.918 | 0.241 | 0.228 | 1.855 |
| 1.68 | 0.917 | 0.253 | 0.235 | 1.950 |
| 2.24 | 0.925 | 0.259 | 0.243 | 2.258 |
| 2.77 | 0.930 | 0.266 | 0.252 | 1.947 |
| 3.32 | 0.939 | 0.258 | 0.259 | 1.841 |
| 3.87 | 0.902 | 0.273 | 0.269 | 1.822 |
| 4.43 | 0.859 | 0.316 | 0.279 | 1.824 |

Hop 52 takes the ion from the site of atom 42 in cell [0 −1 0] to that of atom 12. At the highest image its neighbours are H at 0.92, H at 0.94, H at 2.75, H at 2.89, H at 2.90, H at 3.05 Å. The tries that converged had saddles at 2.249 and 2.252 eV.

| Path (Å) | x | y | z | Energy (eV) |
| --- | --- | --- | --- | --- |
| 0.00 | 0.164 | -0.464 | 0.623 | 1.837 |
| 0.66 | 0.222 | -0.385 | 0.620 | 1.834 |
| 1.30 | 0.288 | -0.357 | 0.613 | 1.909 |
| 1.93 | 0.341 | -0.314 | 0.608 | 2.249 |
| 2.42 | 0.384 | -0.275 | 0.604 | 1.974 |
| 2.91 | 0.408 | -0.233 | 0.601 | 1.861 |
| 3.39 | 0.434 | -0.147 | 0.598 | 1.841 |
| 3.88 | 0.473 | -0.055 | 0.595 | 1.832 |
| 4.38 | 0.538 | 0.015 | 0.590 | 1.834 |

Hop 53 takes the ion from the site of atom 39 in cell [0 0 0] to that of atom 18. At the highest image its neighbours are H at 0.93, H at 0.93, H at 2.59, H at 2.91, H at 2.97, H at 3.03 Å. The tries that converged had saddles at 2.256 and 2.253 eV.

| Path (Å) | x | y | z | Energy (eV) |
| --- | --- | --- | --- | --- |
| 0.00 | 0.420 | 0.906 | 0.418 | 1.833 |
| 0.59 | 0.358 | 0.816 | 0.422 | 1.826 |
| 1.18 | 0.315 | 0.718 | 0.427 | 1.839 |
| 1.77 | 0.281 | 0.649 | 0.430 | 1.928 |
| 2.35 | 0.230 | 0.604 | 0.434 | 2.253 |
| 2.88 | 0.183 | 0.565 | 0.438 | 1.951 |
| 3.42 | 0.142 | 0.550 | 0.443 | 1.844 |
| 3.95 | 0.094 | 0.501 | 0.449 | 1.828 |
| 4.49 | 0.068 | 0.445 | 0.457 | 1.831 |

Hop 54 takes the ion from the site of atom 22 in cell [−1 −1 0] to that of atom 19. At the highest image its neighbours are H at 0.93, H at 0.94, H at 2.87, H at 2.89, H at 2.92, H at 2.99 Å. The tries that converged had saddles at 2.250 and 2.253 eV.

| Path (Å) | x | y | z | Energy (eV) |
| --- | --- | --- | --- | --- |
| 0.00 | -0.302 | -0.067 | 0.665 | 1.839 |
| 0.63 | -0.213 | 0.021 | 0.659 | 1.837 |
| 1.25 | -0.157 | 0.135 | 0.657 | 1.850 |
| 1.85 | -0.130 | 0.210 | 0.653 | 1.935 |
| 2.44 | -0.083 | 0.255 | 0.648 | 2.250 |
| 2.92 | -0.040 | 0.291 | 0.644 | 1.971 |
| 3.41 | -0.002 | 0.305 | 0.640 | 1.854 |
| 3.89 | 0.052 | 0.344 | 0.636 | 1.833 |
| 4.37 | 0.094 | 0.403 | 0.633 | 1.834 |

Hop 55 takes the ion from the site of atom 37 in cell [1 0 0] to that of atom 23. At the highest image its neighbours are H at 0.92, H at 0.94, H at 2.70, H at 2.74, H at 2.75, H at 2.78 Å. The tries that converged had saddles at 2.252 and 2.251 eV.

| Path (Å) | x | y | z | Energy (eV) |
| --- | --- | --- | --- | --- |
| 0.00 | 1.003 | 0.292 | 0.291 | 1.836 |
| 0.57 | 0.985 | 0.285 | 0.302 | 1.833 |
| 1.14 | 0.953 | 0.299 | 0.312 | 1.850 |
| 1.71 | 0.951 | 0.313 | 0.319 | 1.946 |
| 2.27 | 0.959 | 0.318 | 0.328 | 2.251 |
| 2.86 | 0.966 | 0.324 | 0.337 | 1.939 |
| 3.43 | 0.977 | 0.317 | 0.345 | 1.848 |
| 3.99 | 0.940 | 0.308 | 0.355 | 1.832 |
| 4.55 | 0.887 | 0.320 | 0.365 | 1.834 |

Hop 56 takes the ion from the site of atom 28 in cell [0 0 0] to that of atom 25. At the highest image its neighbours are H at 0.92, H at 0.94, H at 2.82, H at 2.84, H at 2.86, H at 2.96 Å. The tries that converged had saddles at 2.250 and 2.249 eV.

| Path (Å) | x | y | z | Energy (eV) |
| --- | --- | --- | --- | --- |
| 0.00 | 0.643 | 0.058 | 0.676 | 1.832 |
| 0.49 | 0.598 | 0.097 | 0.681 | 1.831 |
| 0.97 | 0.540 | 0.138 | 0.685 | 1.857 |
| 1.43 | 0.502 | 0.162 | 0.688 | 1.983 |
| 1.89 | 0.464 | 0.206 | 0.692 | 2.249 |
| 2.58 | 0.413 | 0.266 | 0.697 | 1.906 |
| 3.27 | 0.384 | 0.331 | 0.704 | 1.847 |
| 3.96 | 0.330 | 0.464 | 0.703 | 1.837 |
| 4.64 | 0.232 | 0.576 | 0.707 | 1.841 |

Hop 57 takes the ion from the site of atom 40 in cell [0 0 0] to that of atom 24. At the highest image its neighbours are H at 0.92, H at 0.94, H at 2.79, H at 2.90, H at 2.91, H at 3.04 Å. The tries that converged had saddles at 2.242 and 2.241 eV.

| Path (Å) | x | y | z | Energy (eV) |
| --- | --- | --- | --- | --- |
| 0.00 | 0.277 | 0.619 | 0.790 | 1.825 |
| 0.54 | 0.376 | 0.565 | 0.790 | 1.819 |
| 1.07 | 0.448 | 0.464 | 0.790 | 1.826 |
| 1.60 | 0.471 | 0.363 | 0.787 | 1.840 |
| 2.12 | 0.487 | 0.312 | 0.782 | 1.944 |
| 2.64 | 0.530 | 0.269 | 0.778 | 2.241 |
| 3.31 | 0.588 | 0.215 | 0.773 | 1.891 |
| 3.98 | 0.671 | 0.183 | 0.768 | 1.821 |
| 4.65 | 0.729 | 0.108 | 0.763 | 1.823 |

Hop 58 takes the ion from the site of atom 29 in cell [1 0 0] to that of atom 20. At the highest image its neighbours are H at 0.93, H at 0.93, H at 2.81, H at 2.88, H at 2.93, H at 2.99 Å. The tries that converged had saddles at 2.251 and 2.252 eV.

| Path (Å) | x | y | z | Energy (eV) |
| --- | --- | --- | --- | --- |
| 0.00 | 1.025 | 0.381 | 0.376 | 1.834 |
| 0.64 | 0.933 | 0.472 | 0.382 | 1.831 |
| 1.26 | 0.816 | 0.530 | 0.385 | 1.844 |
| 1.87 | 0.740 | 0.568 | 0.389 | 1.930 |
| 2.46 | 0.693 | 0.621 | 0.393 | 2.251 |
| 2.95 | 0.656 | 0.667 | 0.397 | 1.968 |
| 3.44 | 0.639 | 0.706 | 0.401 | 1.851 |
| 3.93 | 0.601 | 0.762 | 0.406 | 1.831 |
| 4.42 | 0.551 | 0.807 | 0.410 | 1.834 |

Hop 59 takes the ion from the site of atom 6 in cell [0 1 0] to that of atom 2. At the highest image its neighbours are Mo at 1.72, Mo at 1.73, Mo at 1.75, H at 2.12, Mo at 2.37, Mo at 2.79 Å. The tries that converged had saddles at 1.081 and 1.086 eV.

| Path (Å) | x | y | z | Energy (eV) |
| --- | --- | --- | --- | --- |
| 0.00 | 0.831 | 1.104 | 0.945 | 0.091 |
| 0.50 | 0.832 | 1.103 | 0.945 | 0.076 |
| 0.98 | 0.802 | 1.070 | 0.949 | 0.175 |
| 1.46 | 0.740 | 1.006 | 0.956 | 0.713 |
| 1.94 | 0.678 | 0.944 | 0.963 | 1.081 |
| 2.69 | 0.597 | 0.847 | 0.974 | 0.782 |
| 3.42 | 0.675 | 0.779 | 0.983 | 0.975 |
| 4.15 | 0.778 | 0.689 | 0.994 | 0.417 |
| 4.88 | 0.851 | 0.629 | 0.999 | 0.153 |

Hop 60 takes the ion from the site of atom 3 in cell [0 0 1] to that of atom 1. At the highest image its neighbours are Mo at 1.72, Mo at 1.73, Mo at 1.75, H at 2.12, Mo at 2.37, Mo at 2.79 Å. The tries that converged had saddles at 1.092 and 1.082 eV.

| Path (Å) | x | y | z | Energy (eV) |
| --- | --- | --- | --- | --- |
| 0.00 | 0.371 | 0.653 | 1.053 | 0.093 |
| 0.59 | 0.358 | 0.639 | 1.051 | 0.091 |
| 1.16 | 0.282 | 0.557 | 1.043 | 0.598 |
| 1.72 | 0.202 | 0.475 | 1.035 | 1.082 |
| 2.35 | 0.119 | 0.383 | 1.026 | 0.791 |
| 2.98 | 0.144 | 0.340 | 1.020 | 0.865 |
| 3.62 | 0.229 | 0.251 | 1.010 | 0.831 |
| 4.26 | 0.315 | 0.163 | 1.001 | 0.208 |
| 4.90 | 0.352 | 0.128 | 0.999 | 0.156 |

Hop 61 takes the ion from the site of atom 18 in cell [0 0 0] to that of atom 16. At the highest image its neighbours are H at 0.93, H at 0.94, H at 2.64, H at 2.77, H at 2.94, H at 3.02 Å. The tries that converged had saddles at 2.259 and 2.256 eV.

| Path (Å) | x | y | z | Energy (eV) |
| --- | --- | --- | --- | --- |
| 0.00 | 0.073 | 0.438 | 0.457 | 1.832 |
| 0.57 | 0.161 | 0.436 | 0.462 | 1.828 |
| 1.13 | 0.218 | 0.493 | 0.468 | 1.844 |
| 1.69 | 0.220 | 0.555 | 0.472 | 1.938 |
| 2.25 | 0.267 | 0.605 | 0.477 | 2.256 |
| 2.92 | 0.323 | 0.666 | 0.482 | 1.908 |
| 3.60 | 0.407 | 0.674 | 0.484 | 1.843 |
| 4.26 | 0.503 | 0.741 | 0.490 | 1.830 |
| 4.93 | 0.578 | 0.834 | 0.497 | 1.836 |

Hop 62 takes the ion from the site of atom 21 in cell [0 0 0] to that of atom 9. At the highest image its neighbours are H at 0.92, H at 0.95, H at 2.67, H at 2.71, H at 2.79, H at 2.79 Å. The tries that converged had saddles at 2.253 and 2.255 eV.

| Path (Å) | x | y | z | Energy (eV) |
| --- | --- | --- | --- | --- |
| 0.00 | 0.346 | 0.727 | 0.247 | 1.843 |
| 0.60 | 0.363 | 0.766 | 0.258 | 1.836 |
| 1.19 | 0.405 | 0.792 | 0.268 | 1.853 |
| 1.75 | 0.419 | 0.800 | 0.276 | 1.953 |
| 2.30 | 0.417 | 0.804 | 0.284 | 2.253 |
| 2.88 | 0.414 | 0.808 | 0.293 | 1.936 |
| 3.45 | 0.402 | 0.809 | 0.301 | 1.841 |
| 4.02 | 0.452 | 0.818 | 0.311 | 1.823 |
| 4.59 | 0.513 | 0.827 | 0.322 | 1.823 |

A hop's forward barrier is its saddle less its start, and its backward one the saddle less its end. The last column is the furthest that any other atom ends from where it began, which is large when the hop rearranges its surroundings.

| Hop | Length (Å) | Start (eV) | Saddle (eV) | End (eV) | Forward (eV) | Back (eV) | Steps | Others move (Å) |
| --- | --- | --- | --- | --- | --- | --- | --- | --- |
| 1 | 0.74 | 1.839 | 1.839 | 1.830 | 0.000 | 0.009 | 31 | 0.08 |
| 2 | 0.74 | 1.836 | 1.836 | 1.834 | 0.000 | 0.003 | 32 | 0.07 |
| 3 | 0.74 | 1.831 | 1.834 | 1.834 | 0.003 | 0.000 | 31 | 0.10 |
| 4 | 0.74 | 1.834 | ends merged | 1.838 |  |  |  | 0.07 |
| 5 | 0.74 | 1.831 | 1.831 | 1.831 | 0.000 | 0.000 | 31 | 0.07 |
| 6 | 0.74 | 1.837 | 1.837 | 1.834 | 0.000 | 0.002 | 31 | 0.09 |
| 7 | 0.74 | 1.834 | 1.834 | 1.834 | 0.000 | 0.000 | 57 | 0.08 |
| 8 | 0.74 | 1.835 | 1.836 | 1.836 | 0.001 | 0.000 | 62 | 0.07 |
| 9 | 0.74 | 1.834 | 1.834 | 1.831 | 0.000 | 0.003 | 32 | 0.07 |
| 10 | 0.74 | 1.834 | 1.834 | 1.832 | 0.000 | 0.002 | 31 | 0.07 |
| 11 | 0.74 | 1.832 | 1.834 | 1.834 | 0.002 | 0.000 | 31 | 0.07 |
| 12 | 0.74 | 1.821 | ends merged | 1.824 |  |  |  | 0.07 |
| 13 | 0.74 | 1.822 | ends merged | 1.822 |  |  |  | 0.07 |
| 14 | 0.74 | 1.822 | 1.823 | 1.823 | 0.001 | 0.000 | 57 | 0.06 |
| 15 | 0.74 | 1.819 | ends merged | 1.822 |  |  |  | 0.08 |
| 16 | 0.74 | 1.840 | ends merged | 1.848 |  |  |  | 0.08 |
| 17 | 0.75 | 1.841 | ends merged | 1.844 |  |  |  | 0.06 |
| 18 | 2.40 | 0.138 | 0.681 | 0.025 | 0.543 | 0.656 | 72 | 0.52 |
| 19 | 2.40 | 0.140 | 0.684 | 0.033 | 0.544 | 0.651 | 94 | 0.53 |
| 20 | 2.40 | 0.142 | 0.721 | 0.024 | 0.579 | 0.697 | 82 | 0.53 |
| 21 | 2.40 | 0.140 | 0.725 | 0.033 | 0.585 | 0.692 | 68 | 0.53 |
| 22 | 2.40 | 0.140 | 0.724 | 0.030 | 0.584 | 0.694 | 68 | 0.52 |
| 23 | 2.40 | 0.141 | 0.723 | 0.026 | 0.582 | 0.697 | 78 | 0.52 |
| 24 | 2.40 | 0.140 | 0.685 | 0.035 | 0.545 | 0.650 | 83 | 0.53 |
| 25 | 2.40 | 0.137 | 0.682 | 0.023 | 0.545 | 0.659 | 60 | 0.52 |
| 26 | 2.53 | 1.818 | 1.953 | 0.023 | 0.135 | 1.929 | 93 | 0.55 |
| 27 | 2.61 | 0.163 | 0.515 | 0.140 | 0.352 | 0.375 | 250 | 0.10 |
| 28 | 2.61 | 0.161 | 0.519 | 0.139 | 0.358 | 0.380 | 149 | 0.13 |
| 29 | 2.61 | 0.156 | 0.533 | 0.140 | 0.377 | 0.393 | 55 | 0.11 |
| 30 | 2.61 | 0.138 | 0.531 | 0.160 | 0.392 | 0.371 | 60 | 0.11 |
| 31 | 2.61 | 0.155 | 0.530 | 0.142 | 0.375 | 0.388 | 78 | 0.11 |
| 32 | 2.61 | 0.155 | 0.516 | 0.139 | 0.360 | 0.377 | 224 | 0.14 |
| 33 | 2.61 | 0.137 | 0.526 | 0.155 | 0.389 | 0.371 | 128 | 0.12 |
| 34 | 2.62 | 0.155 | 0.520 | 0.140 | 0.365 | 0.380 | 127 | 0.13 |
| 35 | 2.67 | 0.140 | 1.934 | 1.840 | 1.794 | 0.094 | 328 | 0.28 |
| 36 | 2.68 | 1.840 | 2.029 | 0.034 | 0.188 | 1.995 | 167 | 0.56 |
| 37 | 2.68 | 1.820 | 1.951 | 0.033 | 0.131 | 1.918 | 125 | 0.56 |
| 38 | 2.70 | 1.844 | 2.031 | 0.030 | 0.187 | 2.001 | 176 | 0.55 |
| 39 | 2.72 | 1.839 | 2.021 | 0.027 | 0.182 | 1.995 | 262 | 0.56 |
| 40 | 2.76 | 0.139 | 1.936 | 1.841 | 1.797 | 0.096 | 244 | 0.30 |
| 41 | 2.77 | 0.140 | 1.934 | 1.840 | 1.794 | 0.094 | 297 | 0.25 |
| 42 | 2.80 | 1.836 | 2.257 | 1.822 | 0.421 | 0.435 | 78 | 0.11 |
| 43 | 2.81 | 0.140 | 1.932 | 1.840 | 1.792 | 0.092 | 362 | 0.26 |
| 44 | 2.83 | 1.850 | 2.038 | 0.022 | 0.188 | 2.016 | 149 | 0.55 |
| 45 | 2.85 | 1.832 | 2.255 | 1.835 | 0.424 | 0.420 | 78 | 0.11 |
| 46 | 2.86 | 0.138 | 0.473 | 0.140 | 0.334 | 0.332 | 84 | 0.13 |
| 47 | 2.86 | 1.823 | 2.246 | 1.824 | 0.423 | 0.422 | 95 | 0.17 |
| 48 | 2.86 | 0.141 | 0.475 | 0.139 | 0.334 | 0.336 | 103 | 0.11 |
| 49 | 2.87 | 1.835 | 2.253 | 1.836 | 0.418 | 0.416 | 99 | 0.15 |
| 50 | 2.87 | 0.094 | 0.913 | 0.091 | 0.820 | 0.822 | 63 | 0.09 |
| 51 | 2.88 | 1.835 | 2.258 | 1.824 | 0.423 | 0.434 | 86 | 0.08 |
| 52 | 2.89 | 1.837 | 2.249 | 1.834 | 0.412 | 0.416 | 60 | 0.14 |
| 53 | 2.89 | 1.833 | 2.253 | 1.831 | 0.420 | 0.422 | 98 | 0.14 |
| 54 | 2.89 | 1.839 | 2.250 | 1.834 | 0.411 | 0.416 | 80 | 0.18 |
| 55 | 2.89 | 1.836 | 2.251 | 1.834 | 0.416 | 0.417 | 88 | 0.15 |
| 56 | 2.90 | 1.832 | 2.249 | 1.841 | 0.418 | 0.409 | 110 | 0.15 |
| 57 | 2.91 | 1.825 | 2.241 | 1.823 | 0.416 | 0.418 | 107 | 0.11 |
| 58 | 2.92 | 1.834 | 2.251 | 1.834 | 0.417 | 0.418 | 81 | 0.14 |
| 59 | 2.93 | 0.091 | 1.081 | 0.153 | 0.990 | 0.928 | 124 | 0.09 |
| 60 | 2.93 | 0.093 | 1.082 | 0.156 | 0.989 | 0.927 | 142 | 0.09 |
| 61 | 2.94 | 1.832 | 2.256 | 1.836 | 0.424 | 0.420 | 82 | 0.09 |
| 62 | 2.95 | 1.843 | 2.253 | 1.823 | 0.410 | 0.430 | 73 | 0.15 |

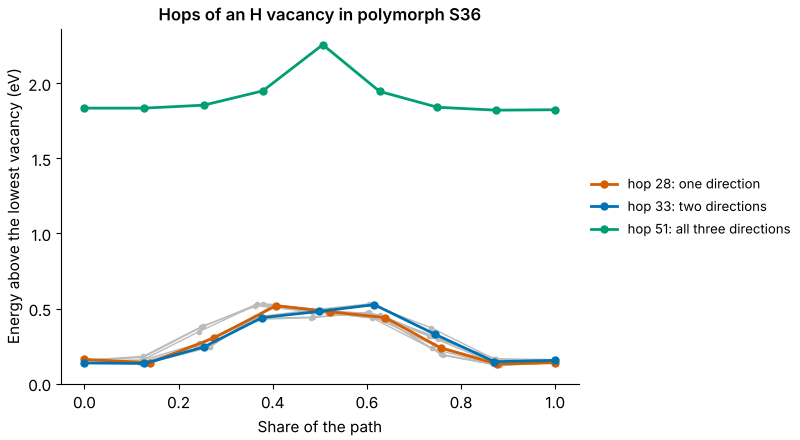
The energy along the ten lowest hops of an H vacancy in polymorph S36, and 1 more that opens a way across, with a point for each image of the band. Those whose ends merged are left out. The coloured ones are those that first open a way across the crystal.

The ends also give a vacancy's energy on each kind of site. Where the lowest and highest differ, the vacancy can relax in more than one way.

| Atoms | Lowest end (eV) | Highest end (eV) |
| --- | --- | --- |
| 44 | 0.022 | 0.027 |
| 43 | 0.030 | 0.035 |
| 2 | 0.091 | 0.091 |
| 1 | 0.093 | 0.094 |
| 4 | 0.137 | 0.139 |
| 8 | 0.139 | 0.140 |
| 7 | 0.140 | 0.142 |
| 5 | 0.140 | 0.142 |
| 6 | 0.153 | 0.163 |
| 3 | 0.155 | 0.161 |
| 32 | 1.818 | 1.819 |
| 33 | 1.820 | 1.822 |
| 21 | 1.821 | 1.823 |
| 34 | 1.822 | 1.822 |
| 40 | 1.822 | 1.823 |
| 24 | 1.822 | 1.825 |
| 31 | 1.823 | 1.824 |
| 41 | 1.823 | 1.824 |
| 29 | 1.830 | 1.834 |
| 18 | 1.831 | 1.836 |
| 10 | 1.831 | 1.832 |
| 16 | 1.831 | 1.832 |
| 39 | 1.831 | 1.834 |
| 11 | 1.831 | 1.831 |
| 25 | 1.832 | 1.832 |
| 37 | 1.832 | 1.834 |
| 20 | 1.834 | 1.834 |
| 14 | 1.834 | 1.834 |
| 26 | 1.834 | 1.835 |
| 42 | 1.834 | 1.834 |
| 15 | 1.834 | 1.835 |
| 22 | 1.834 | 1.834 |
| 36 | 1.834 | 1.836 |
| 13 | 1.834 | 1.835 |
| 12 | 1.835 | 1.837 |
| 23 | 1.836 | 1.839 |
| 17 | 1.836 | 1.836 |
| 9 | 1.836 | 1.843 |
| 19 | 1.837 | 1.839 |
| 28 | 1.838 | 1.841 |
| 30 | 1.839 | 1.841 |
| 27 | 1.840 | 1.841 |
| 35 | 1.844 | 1.844 |
| 38 | 1.848 | 1.850 |

An easy hop may only rattle a vacancy between two sites. So the hops and their copies under the symmetry were added in order of their saddles, until they joined a site to its own image in another cell. That saddle, measured from the lowest vacancy, is the barrier to crossing the crystal.

| Crosses | Barrier (eV) | Set by hop |
| --- | --- | --- |
| along [0 1 0] | 0.519 | 28 |
| within the (0 0 1) planes | 0.526 | 33 |
| in all three directions | 2.258 | 51 |

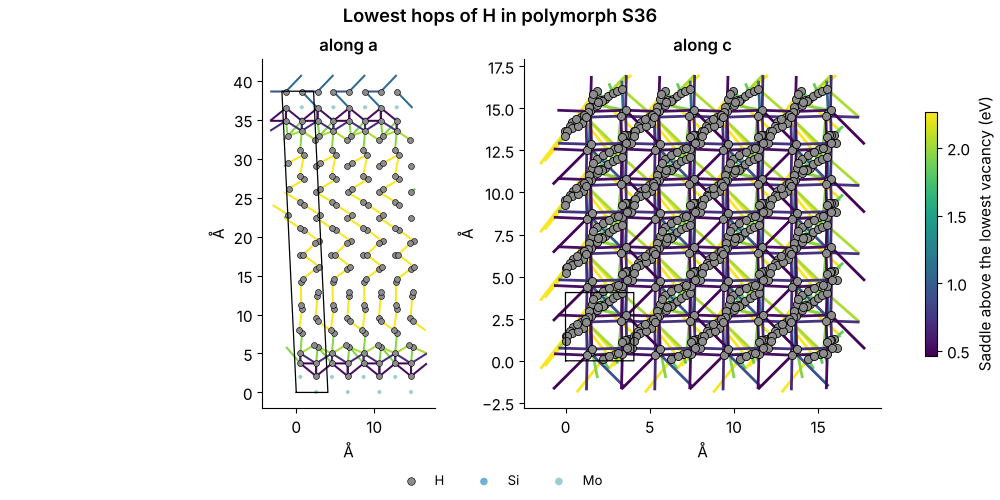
The H sites of polymorph S36 (outlined) and the hops between them whose saddles lie at most 2.26 eV above the lowest vacancy, drawn as straight lines and coloured by that height. They cross the crystal in all three directions. The black outline is the smallest cell (a, b, c = 4.06, 4.06, 38.72 Å; α, β, γ = 93°, 92°, 90°), whose axes needn't be the conventional cell's. Hops that overlap in projection may lie at different depths. Some lines join two sites that share one split vacancy.

A vacancy's strain and charge reach its images, so the limiting hops were found again in 4×4×1 cells (832 sites, 16.2 Å wide). The largest of the changes in a hop's forward barrier, its backward barrier and its saddle's height above the band's lowest point is taken as the error, or 0.01 eV if it's less.

| Hop | The band's energies in the larger box (eV) | Forward and back there (eV) | In the first box (eV) |
| --- | --- | --- | --- |
| 28 | 0.000, -0.018, 0.164, 0.385, 0.349, 0.293, 0.096, -0.011, -0.011 | 0.385, 0.396 | 0.358, 0.380 |
| 33 | 0.000, -0.023, 0.023, 0.262, 0.343, 0.380, 0.087, -0.023, -0.008 | 0.380, 0.388 | 0.389, 0.371 |
| 51 | 0.000, 0.004, 0.070, 0.405, 0.139, 0.010, -0.013, -0.022, -0.020 | 0.405, 0.424 | 0.423, 0.434 |

An H vacancy crosses the crystal along [0 1 0] over 0.52 ± 0.03 eV, within the (0 0 1) planes over 0.53 ± 0.02 eV and in all three directions over 2.26 ± 0.02 eV. The error is the change in the limiting hop's own barrier in a larger box,
  though a way in more directions may need an earlier row's hop too, and share its error. It leaves out any change in that hop's height above the lowest vacancy, and the potential's own error.

With no vacancies put in, the molecular dynamics of the perfect crystal resolved a D for H at 300, 475 and 650 K. At 650 K it was 1.1 × 10⁻³ cm²/s, with 306 of 396 atoms beyond 2 Å and 306 beyond 6 Å. Of the other atoms 0% went beyond 2 Å.

The runs with vacancies failed.

The potential refused 5 configurations in the runs with vacancies, and what depended on them is left out.

In the runs with vacancies the potential warned, for 19% of the configurations, that two atoms were unusually close.

